# Simulated properties of TiMn2Se4O2, polymorph S3

The nominal charges in TiMn2Se4O2 are Ti +4, Mn +4, Se -2 and O -2. A structure search gave the polymorphs and their orderings their names. “The learned potential” is the interatomic potential of that search. Our DFT code, like VASP, is a plane-wave DFT code. r²SCAN+EpsX is a hybrid whose share of exact exchange is set by the crystal's calculated ε∞. These logs supplement a report on the compound, whose other calculations supply the inputs that aren't derived here.

S3, an ordered state, as relaxed in r²SCAN+rVV10 with no U, in fractional coordinates:
P21; a 7.082, b 5.188, c 27.501, α 90.0, β 93.2, γ 90.0
Ti 2a 0.217 0.473 0.799
Ti 2a 0.549 0.474 0.137
Ti 2a 0.128 0.986 0.529
Mn 2a 0.883 0.606 0.869
Mn 2a 0.911 0.504 0.663
Mn 2a 0.215 0.607 0.206
Mn 2a 0.251 0.487 0.000
Mn 2a 0.419 0.980 0.662
Mn 2a 0.636 0.972 0.512
Se 2a 0.510 0.690 0.946
Se 2a 0.647 0.308 0.714
Se 2a 0.678 0.314 0.923
Se 2a 0.465 0.667 0.736
Se 2a 0.840 0.696 0.284
Se 2a 0.979 0.312 0.051
Se 2a 0.010 0.321 0.261
Se 2a 0.675 0.789 0.605
Se 2a 0.799 0.669 0.075
Se 2a 0.825 0.181 0.392
Se 2a 0.889 0.140 0.597
Se 2a 0.636 0.813 0.413
O 2a 0.020 0.878 0.183
O 2a 0.397 0.241 0.821
O 2a 0.347 0.855 0.508
O 2a 0.312 0.376 0.155
O 2a 0.915 0.803 0.504
O 2a 0.729 0.241 0.159
Ti has 5 Se/O at 1.81–2.74 Å (uncounted ones from 2.81); Mn has 4 or 6 Se/O at 2.01–2.98 Å (uncounted ones from 2.98); Se–Se contacts of 2.36–2.41 Å.
By those neighbours, the Ti polyhedra share corners with one another and form chains; the Mn polyhedra share corners with one another and form a three-dimensional network. All the bonds between cations and anions together form a three-dimensional network.

A calculation below may use another cell or other axes, or relax the structure again.

## Magnetism of TiMn2Se4O2, polymorph S3

These runs look for the magnetic ground state. They fix a Hubbard U, try several fillings of the open shells, and go on to compare spin orders where there are any to compare.

Starting structure, polymorph S3, as r²SCAN+rVV10 relaxed it
atoms  volume (Å³ an atom)
54     18.683

Our DFT code, linear response in r²SCAN+U, polymorph S3, in a first state, with U in = Mn 4.0 eV, cell repeated 1×1×1
Crystal: 54 atoms, lattice volume = 1008.870 Å³
Mn (atom 18 and its equivalents): n₀ = 5.1945, χ₀ = -0.0593 eV⁻¹, χ = -0.0489 eV⁻¹, U = 3.570 eV
Mn (atom 19 and its equivalents): n₀ = 5.2354, χ₀ = -0.0758 eV⁻¹, χ = -0.0600 eV⁻¹, U = 3.471 eV
Mn (atom 22 and its equivalents): n₀ = 5.1953, χ₀ = -0.0597 eV⁻¹, χ = -0.0492 eV⁻¹, U = 3.585 eV
Mn (atom 23 and its equivalents): n₀ = 5.2352, χ₀ = -0.0743 eV⁻¹, χ = -0.0591 eV⁻¹, U = 3.445 eV
Mn (atom 24 and its equivalents): n₀ = 5.2320, χ₀ = -0.0734 eV⁻¹, χ = -0.0587 eV⁻¹, U = 3.398 eV
Mn (atom 25 and its equivalents): n₀ = 5.1903, χ₀ = -0.0563 eV⁻¹, χ = -0.0470 eV⁻¹, U = 3.525 eV

Our DFT code, linear response in r²SCAN+U, polymorph S3, in the lowest state of the search below, with U in = Mn 3.5 eV, cell repeated 1×1×1
Crystal: 54 atoms, lattice volume = 1008.870 Å³
Mn (atom 18 and its equivalents): n₀ = 5.2033, χ₀ = -0.0640 eV⁻¹, χ = -0.0519 eV⁻¹, U = 3.643 eV
Mn (atom 19 and its equivalents): n₀ = 5.2472, χ₀ = -0.0820 eV⁻¹, χ = -0.0636 eV⁻¹, U = 3.537 eV
Mn (atom 22 and its equivalents): n₀ = 5.2041, χ₀ = -0.0644 eV⁻¹, χ = -0.0521 eV⁻¹, U = 3.656 eV
Mn (atom 23 and its equivalents): n₀ = 5.2470, χ₀ = -0.0802 eV⁻¹, χ = -0.0626 eV⁻¹, U = 3.510 eV
Mn (atom 24 and its equivalents): n₀ = 5.2438, χ₀ = -0.0794 eV⁻¹, χ = -0.0622 eV⁻¹, U = 3.464 eV
Mn (atom 25 and its equivalents): n₀ = 5.1988, χ₀ = -0.0608 eV⁻¹, χ = -0.0499 eV⁻¹, U = 3.609 eV

U by element, polymorph S3. The U used comes from the state before the last search, as the mean over that element's sites, and the last column is how far it moves when recalculated in that search's lowest state
element  U used (eV)  from             change (eV)
Mn       3.5          linear response  0.07

Occupation-matrix control in r²SCAN+U, polymorph S3, Mn with 3 electrons: 12 of 12 starts converged, and the lowest 10 end within 1 meV an ion of each other
above lowest (eV an ion)  gap (eV)  moments (μB)
0.0000                    0.74      Mn |m| 4.04 to 4.50

Our DFT code, U-ramping in r²SCAN+U, polymorph S3 (some columns)
ramp step   1: up U = 0.0000 eV  F+E_penalty+E_count = -200214.70912501 eV  (n_scf = 30, accepted)
ramp step   2: up U = 0.2500 eV  F+E_penalty+E_count = -200214.12950696 eV  (n_scf = 12, accepted)
ramp step   3: up U = 0.5000 eV  F+E_penalty+E_count = -200213.56536387 eV  (n_scf = 12, accepted)
ramp step   4: up U = 1.0000 eV  F+E_penalty+E_count = -200212.48109182 eV  (n_scf = 13, accepted)
ramp step   5: up U = 1.5000 eV  F+E_penalty+E_count = -200211.45191279 eV  (n_scf = 13, accepted)
ramp step   6: up U = 2.2500 eV  F+E_penalty+E_count = -200210.00321389 eV  (n_scf = 13, accepted)
ramp step   7: up U = 3.0000 eV  F+E_penalty+E_count = -200208.65890449 eV  (n_scf = 13, accepted)
ramp step   8: up U = 3.5000 eV  F+E_penalty+E_count = -200207.81598007 eV  (n_scf = 13, accepted)

The routes to the ground state at that U, polymorph S3. Each is named for its start, which the run is free to leave. The fillings tried have the nominal charge's count of electrons, or one within an electron of it. Where none of them beat the state that the search began with, an element's lowest filling is that state's
route                          E (eV)         gap (eV)  moments (μB)
lowest of all                  -200208.11219  1.078     Mn |m| 4.02 to 4.48
each element's lowest filling  -200207.81597  0.74      Mn |m| 4.04 to 4.50
Our code's search              -200208.11219  1.078     Mn |m| 4.02 to 4.48
U-ramping                      -200207.81598  0.74      Mn |m| 4.04 to 4.50

Unlike fillings after relaxation of the cell and atoms in r²SCAN+U+D4, polymorph S3. The spin orders are calculated on filling 1
state      atoms  volume (Å³ an atom)  space group  E (eV)         gap (eV)  moments (μB)
filling 1  54     19.227               P2_1         -200214.6099   0.881     Mn |m| 4.10 to 4.55
filling 2  54     18.581               P1           -200200.45328  0.802     Mn |m| 1.00 to 4.52

The same in HSE06+D4, polymorph S3
state      E (eV)         gap (eV)  moments (μB)
filling 1  -199928.33344  1.373     Mn |m| 4.07 to 4.50
filling 2  -199923.02473  1.439     Mn |m| 1.08 to 4.47

The primitive cell to which the supercells and wavevectors below refer, and its spins, polymorph S3
a =   0.0002  -5.2299   0.0001  (Å; length 5.230)
b =  -7.1599   0.0003  -0.0241  (Å; length 7.160)
c =   1.5904   0.0005 -27.7222  (Å; length 27.768)
element  fractional position   moment (μB)
Mn       0.8882 0.1183 0.1305  +4.10
Mn       0.9949 0.0875 0.3365  +4.53
Mn       0.4951 0.9118 0.6635  +4.53
Mn       0.3883 0.8811 0.8695  +4.10
Mn       0.8867 0.7864 0.7932  +4.10
Mn       0.0117 0.7471 0.0000  +4.53
Mn       0.5192 0.5825 0.3389  +4.55
Mn       0.5290 0.3631 0.4880  +4.20
Mn       0.0290 0.6362 0.5122  +4.20
Mn       0.0194 0.4167 0.6612  +4.55
Mn       0.5117 0.2521 0.0001  +4.53
Mn       0.3867 0.2130 0.2069  +4.10

Collinear spin orders in r²SCAN+U, polymorph S3: the lowest 14 of 35, each against parallel spins in its own supercell (rows of the matrix on the primitive cell)
supercell    spins                     above parallel (meV a primitive cell)  gap (eV)
100/010/001  uudduudduudd              -232.001                               1.14
100/010/001  ududuuuudddd              -226.008                               1.13
100/010/001  udududuuddud              -221.813                               1.13
100/010/001  uudduudududd              -221.675                               1.13
100/011/002  uduuduuuduuddddduduudddu  -216.244                               1.05
100/010/001  udududududud              -212.305                               1.12
100/010/001  uudduuududdd              -197.345                               1.00
100/010/001  udduduuuuudd              -196.635                               1.13
100/010/001  uuuuddduuddd              -194.137                               0.96
100/010/001  uuuudduudddd              -190.687                               0.96
100/010/001  uudduuuudddd              -180.298                               1.01
100/010/001  uuuudduddudd              -171.321                               0.96
100/010/001  ududduuudddu              -166.950                               1.14
200/010/001  duuuuudduuduuuddduuudddd  -164.837                               0.99

The order that is called the lowest from here on, polymorph S3
uudduudduudd in 100/010/001

Heisenberg fit, E = −Σ J s·s′ over pairs of unit spins within 7.0 Å, polymorph S3: 35 orders, rms energy 164.868 meV, rms miss of an order that is left out 6.047 meV
pair   distance (Å)  pairs a cell  J (meV)         error (meV)
Mn–Mn  3.31–3.41     4             -6.684          0.392
Mn–Mn  3.42–3.42     2             -9.084          0.496
Mn–Mn  4.28–4.33     6             -1.671          0.268
Mn–Mn  4.39–4.48     12            -3.865          0.164
Mn–Mn  4.51–4.54     4             -3.053          0.357
Mn–Mn  4.92–5.01     4             -3.308          0.288
Mn–Mn  5.16–5.23     14            -0.504          0.080
Mn–Mn  5.34–5.34     2             -2.549          0.380
Mn–Mn  5.45–5.50     4             -1.149          0.200
Mn–Mn  5.76–5.80     4             -0.363          0.197
Mn–Mn  5.89–5.97     4             0.972           0.343
Mn–Mn  6.00–6.01     4             0.610           0.329
Mn–Mn  6.10–6.10     2             -0.459          0.418
Mn–Mn  6.32–6.34     4             -0.659          0.252
Mn–Mn  6.77–6.86     8             -0.163          0.157
Mn–Mn  6.94–6.94     2             not determined

Our DFT code, HSE06, polymorph S3, the lowest order, run in supercell 100/010/001
Crystal: 54 atoms, lattice volume = 1038.279 Å³
Magnetization: 0.0000 μB (354.0000 up, 354.0000 down)
Absolute magnetization: 58.1914 μB (∫|ρ↑−ρ↓|, with the PAW one-centre terms)
E sigma→0 (E₀):  -199913.665330 eV

Our DFT code, HSE06, polymorph S3, a rival (ududuuuudddd in 100/010/001), run in supercell 100/010/001
Crystal: 54 atoms, lattice volume = 1038.279 Å³
Magnetization: 0.0000 μB (354.0000 up, 354.0000 down)
Absolute magnetization: 58.2328 μB (∫|ρ↑−ρ↓|, with the PAW one-centre terms)
E sigma→0 (E₀):  -199913.650892 eV

That rival above the lowest order, polymorph S3. It is the closest among the orders that fit one supercell with the lowest, kept their moments before the hybrid and differ from it in the fitted pairs' alignments. The hybrid's difference is rounded to a hundredth of a meV
functional  meV a primitive cell
r²SCAN+U    5.993
HSE06       14.440

Classical Monte Carlo on the fitted couplings, without anisotropy, polymorph S3. Those that aren't determined keep the damped fit's own values. The order parameter m is the root of the spins' share in their strongest wavevector, and the other columns are the largest cell's. χ is from the net moment's mean square with nothing subtracted, so in a cell with a net moment it grows with the cell
T (K)  m, 576 spins  m, 1152 spins  m, 2880 spins  C (k_B a spin)  χ (μB/T a spin)  net moment / saturation  wavevector
8.85   0.713         0.708          0.706          1.03            0.0239           0.004                    0 0.5 0
10.9   0.696         0.690          0.684          1.31            0.0235           0.004                    0 0.5 0
14.5   0.655         0.631          0.640          1.21            0.0253           0.005                    0 0.5 0
19.3   0.579         0.567          0.557          1.23            0.0241           0.006                    0 0.5 0
23.8   0.511         0.490          0.466          1.35            0.0279           0.007                    0 0.5 0
31.6   0.350         0.270          0.204          1.21            0.0263           0.008                    0 0.4 0
42     0.282         0.211          0.144          0.81            0.026            0.009                    0 0.4 0
51.9   0.262         0.193          0.130          0.54            0.0261           0.010                    0 0.3 0.5
68.8   0.249         0.182          0.120          0.34            0.0241           0.011                    0 0.1 0

Peaks in that Monte Carlo, polymorph S3
spins  peak of m's variance (K)  maximum of smoothed C (K)  its height (k_B a spin)
576    25.59                     16.7                       1.41
1152   26.49                     23.8                       1.46
2880   28.32                     27.4                       1.42
peak of m's variance for 8 sets of couplings drawn from the fit's errors, each cooled through half as many temperatures, 576 spins (K): 29.17, 29.73, 26.76, 19.82, 30.94, 25.12, 14.2, 24.7
their standard deviation (K): 5.63
m at the lowest temperature (2 K), from the smallest cell to the largest: 0.773, 0.772, 0.773
the largest cell's strongest wavevector at the 41 temperatures below the peak: 0 0.5 0 at 41
its highest m there: 0.773

The lowest order after its own relaxation in r²SCAN+U+D4, polymorph S3
state         atoms  volume (Å³ an atom)  space group  E (eV)         gap (eV)  moments (μB)
lowest order  54     19.156               P2_1         -200214.84128  1.185     Mn |m| 4.08 to 4.53



Our DFT code, the lowest of the runs with spin–orbit coupling, polymorph S3. Fully relativistic potentials give this energy a zero of its own
Magnetization: |M| = 0.0070 μB,  M = (+0.0054, +0.0000, -0.0045) μB
E sigma→0 (E₀):  -200111.188720 eV
--- Hubbard shell moments (per corrected site; Tr N in electrons; μ in μ_B) ---
  shell 0 (Mn): Tr N=5.2042  μ_S=(-0.0001, -4.7181, -0.0004)  μ_L=(+0.0009, -0.0032, +0.0002)  μ=(+0.0009, -4.7214, -0.0003)
  shell 1 (Mn): Tr N=5.2478  μ_S=(-0.0001, -4.6951, -0.0003)  μ_L=(-0.0000, -0.0087, +0.0005)  μ=(-0.0002, -4.7038, +0.0001)
  shell 2 (Mn): Tr N=5.2478  μ_S=(-0.0001, +4.6951, +0.0006)  μ_L=(-0.0000, +0.0087, +0.0005)  μ=(-0.0002, +4.7038, +0.0010)
  shell 3 (Mn): Tr N=5.2042  μ_S=(-0.0001, +4.7181, +0.0005)  μ_L=(+0.0009, +0.0032, +0.0002)  μ=(+0.0009, +4.7213, +0.0007)
  shell 4 (Mn): Tr N=5.2047  μ_S=(-0.0001, -4.7167, -0.0004)  μ_L=(+0.0009, -0.0032, +0.0002)  μ=(+0.0008, -4.7200, -0.0002)
  (the other shells' lines are left out)

Our DFT code, high-frequency dielectric tensor by linear response in HSE06, polymorph S3, and the hybrid's share of exact exchange
  7.333    0.000   -0.126
  0.000    8.087    0.000
 -0.126    0.000    6.085
3 / trace = 3 / 21.506 = 0.139
Our DFT code warned that the k-mesh looks too coarse for this response.

### Limits

An order is the lowest only among the collinear ones that were tried, and on the one state of the open shells that they started from. Any temperature is for classical spins with fitted couplings. For an open f shell that isn't half filled, those leave out the shell's large anisotropy, and the temperature is no prediction.

## Thermal expansion and heat capacity of polymorph S3

The phonons here are calculated in the learned interatomic potential that was used for the structure search.

A harmonic crystal doesn't expand. A real one does because its frequencies change with strain, so that straining it can lower the phonons' free energy at the cost of some elastic energy. Two routes are taken. The first expands to first order about the static structure, which gives every direction. The second finds the least of the free energy over several volumes, which also gives the bulk modulus against temperature, but it keeps the static shape of the cell at each volume. Neither includes the change of frequency that the phonons' own amplitudes bring.

### Polymorph S3

The structure (P2_1, 54 atoms) was taken from DFT and relaxed again in the learned potential, since phonons need a structure at rest in the forces that are used. Its volume went from 18.683 to 18.640 Å³ per atom, a change of −0.2%, and the furthest that an atom moved within the cell was 0.046 Å. The conventional cell is then a = 7.062, b = 5.176 and c = 27.585 Å, with α = 90.0°, β = 93.5° and γ = 90.0°.

The force constants come from moving each of the 54 atoms of the primitive cell by ±0.02 Å along three axes, in a supercell of 2430 atoms whose shortest repeat is 37.6 Å. On a mesh of 14×10×2 wave vectors, which avoids Γ, the frequencies reach 24.87 THz and average 6.65 THz. The lowest is 0.30 THz, so none is imaginary.

The mesh's modes are spread as follows, per atom of the crystal. Each mode is divided among the elements by their shares of its kinetic energy.

| Frequency (THz) | All | O | Ti | Mn | Se |
| --- | --- | --- | --- | --- | --- |
| 0.00 to 0.83 | 0.0074 | 0.0005 | 0.0007 | 0.0016 | 0.0046 |
| 0.83 to 1.66 | 0.1284 | 0.0065 | 0.0084 | 0.0334 | 0.0802 |
| 1.66 to 2.49 | 0.3228 | 0.0109 | 0.0123 | 0.0905 | 0.2090 |
| 2.49 to 3.32 | 0.3593 | 0.0153 | 0.0155 | 0.0863 | 0.2422 |
| 3.32 to 4.15 | 0.2698 | 0.0143 | 0.0168 | 0.0742 | 0.1646 |
| 4.15 to 4.98 | 0.2470 | 0.0211 | 0.0234 | 0.0757 | 0.1267 |
| 4.98 to 5.80 | 0.3221 | 0.0299 | 0.0215 | 0.1257 | 0.1450 |
| 5.80 to 6.63 | 0.2825 | 0.0381 | 0.0362 | 0.0994 | 0.1088 |
| 6.63 to 7.46 | 0.1269 | 0.0544 | 0.0164 | 0.0304 | 0.0257 |
| 7.46 to 8.29 | 0.2206 | 0.0602 | 0.0179 | 0.0159 | 0.1266 |
| 8.29 to 9.12 | 0.1519 | 0.0282 | 0.0192 | 0.0082 | 0.0962 |
| 9.12 to 9.95 | 0.0968 | 0.0464 | 0.0369 | 0.0113 | 0.0022 |
| 9.95 to 10.78 | 0.0201 | 0.0132 | 0.0055 | 0.0011 | 0.0003 |
| 10.78 to 11.61 | 0.0370 | 0.0310 | 0.0030 | 0.0028 | 0.0003 |
| 11.61 to 12.44 | 0.0085 | 0.0039 | 0.0041 | 0.0004 | 0.0001 |
| 12.44 to 13.27 | 0.0513 | 0.0278 | 0.0198 | 0.0035 | 0.0002 |
| 13.27 to 14.10 | 0.0413 | 0.0265 | 0.0121 | 0.0026 | 0.0001 |
| 14.10 to 14.93 | 0.0513 | 0.0359 | 0.0133 | 0.0021 | 0.0001 |
| 14.93 to 15.76 | 0.0466 | 0.0297 | 0.0161 | 0.0007 | 0.0001 |
| 15.76 to 16.58 | 0.0111 | 0.0094 | 0.0016 | 0.0001 | 0.0000 |
| 16.58 to 17.41 | 0.0177 | 0.0145 | 0.0031 | 0.0001 | 0.0000 |
| 17.41 to 18.24 | 0.0331 | 0.0259 | 0.0069 | 0.0002 | 0.0001 |
| 18.24 to 19.07 | 0.0259 | 0.0199 | 0.0059 | 0.0001 | 0.0001 |
| 19.07 to 19.90 | 0.0132 | 0.0102 | 0.0030 | 0.0001 | 0.0000 |
| 19.90 to 20.73 | 0.0392 | 0.0314 | 0.0076 | 0.0001 | 0.0001 |
| 20.73 to 21.56 | 0.0249 | 0.0219 | 0.0029 | 0.0001 | 0.0001 |
| 21.56 to 22.39 | 0.0116 | 0.0105 | 0.0011 | 0.0000 | 0.0000 |
| 22.39 to 23.22 | 0.0074 | 0.0068 | 0.0006 | 0.0000 | 0.0000 |
| 23.22 to 24.05 | 0.0127 | 0.0118 | 0.0009 | 0.0000 | 0.0000 |
| 24.05 to 24.88 | 0.0116 | 0.0108 | 0.0008 | 0.0000 | 0.0000 |

#### Heat capacity and entropy

With x = hν/kT, a mode adds k·x²eˣ/(eˣ − 1)² to the heat capacity, k[x/(eˣ − 1) − ln(1 − e⁻ˣ)] to the entropy, and hν/2 + kT ln(1 − e⁻ˣ) to the free energy. These are averaged over the mesh, and given per atom. The mean square frequency is 67.83 THz², which corresponds to a Debye temperature of (h/k)·√(5⟨ν²⟩/3) = 510 K.

| T (K) | Free energy (meV) | Energy (meV) | Entropy (k) | Cv (k) | Cv (J/(g K)) |
| --- | --- | --- | --- | --- | --- |
| 0 | 41.25 | 41.25 | 0.0000 | 0.0000 | 0.0000 |
| 30 | 41.15 | 41.52 | 0.1411 | 0.3520 | 0.0521 |
| 40 | 40.97 | 41.92 | 0.2738 | 0.5815 | 0.0861 |
| 50 | 40.67 | 42.52 | 0.4278 | 0.8054 | 0.1192 |
| 75 | 39.30 | 44.80 | 0.8502 | 1.2907 | 0.1910 |
| 100 | 37.01 | 47.99 | 1.2741 | 1.6542 | 0.2448 |
| 125 | 33.83 | 51.85 | 1.6733 | 1.9199 | 0.2841 |
| 150 | 29.82 | 56.21 | 2.0416 | 2.1172 | 0.3133 |
| 200 | 19.59 | 65.96 | 2.6904 | 2.3841 | 0.3528 |
| 250 | 6.78 | 76.61 | 3.2417 | 2.5507 | 0.3775 |
| 300 | −8.24 | 87.86 | 3.7171 | 2.6606 | 0.3938 |
| 350 | −25.17 | 99.49 | 4.1333 | 2.7361 | 0.4049 |
| 400 | −43.79 | 111.40 | 4.5023 | 2.7898 | 0.4129 |
| 450 | −63.91 | 123.51 | 4.8333 | 2.8291 | 0.4187 |
| 500 | −85.39 | 135.77 | 5.1329 | 2.8586 | 0.4231 |
| 600 | −131.95 | 160.59 | 5.6580 | 2.8989 | 0.4290 |
| 700 | −182.69 | 185.69 | 6.1069 | 2.9244 | 0.4328 |
| 800 | −237.04 | 210.97 | 6.4986 | 2.9414 | 0.4353 |
| 900 | −294.56 | 236.37 | 6.8458 | 2.9533 | 0.4371 |
| 1000 | −354.92 | 261.86 | 7.1574 | 2.9620 | 0.4384 |

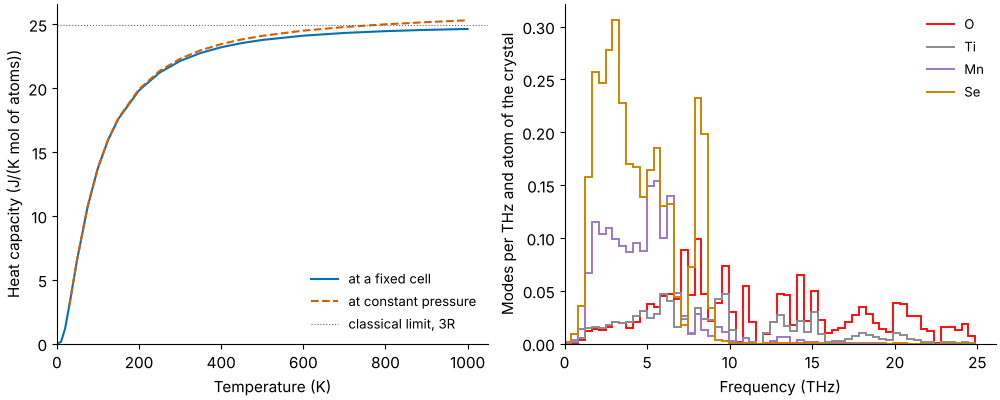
The lattice's heat capacity in S3 (left), and the density of the phonons from which it comes, divided among the elements by their shares of each mode's kinetic energy (right).

#### Stiffness

The cell was strained by ±0.6% in each of the six Voigt directions, with shears as engineering strains, and its atoms were relaxed each time. x, y and z are the Cartesian axes in which the conventional cell's unit vectors are a = (1.000, 0.000, 0.000), b = (0.000, 1.000, 0.000), c = (−0.060, 0.000, 0.998). Stresses are in GPa, and positive in tension.

| Strain | xx | yy | zz | yz | xz | xy | Energy (meV/atom) | Largest shift (Å) |
| --- | --- | --- | --- | --- | --- | --- | --- | --- |
| +xx | 0.574 | 0.205 | 0.299 | 0.000 | −0.060 | 0.000 | 0.201 | 0.022 |
| −xx | −0.584 | −0.209 | −0.306 | 0.000 | 0.060 | 0.000 | 0.203 | 0.024 |
| +yy | 0.204 | 0.629 | 0.272 | 0.000 | 0.007 | 0.000 | 0.223 | 0.022 |
| −yy | −0.210 | −0.648 | −0.279 | 0.000 | −0.008 | 0.000 | 0.228 | 0.022 |
| +zz | 0.297 | 0.270 | 0.647 | 0.000 | −0.004 | 0.000 | 0.229 | 0.010 |
| −zz | −0.308 | −0.280 | −0.661 | 0.000 | 0.003 | 0.000 | 0.232 | 0.011 |
| +yz | −0.001 | −0.003 | −0.002 | 0.159 | 0.000 | −0.029 | 0.058 | 0.008 |
| −yz | −0.001 | −0.002 | −0.002 | −0.159 | 0.000 | 0.029 | 0.058 | 0.008 |
| +xz | −0.061 | 0.007 | −0.006 | 0.000 | 0.166 | 0.000 | 0.060 | 0.011 |
| −xz | 0.059 | −0.009 | 0.002 | 0.000 | −0.165 | 0.000 | 0.060 | 0.011 |
| +xy | −0.001 | −0.001 | 0.000 | −0.028 | −0.001 | 0.255 | 0.092 | 0.013 |
| −xy | −0.001 | −0.001 | 0.000 | 0.028 | −0.001 | −0.255 | 0.092 | 0.013 |

Each column of the stiffness is the difference between two such stresses over 0.012. So C₁₁ = (0.574 − (−0.584))/0.012 = 96.5 GPa. Making the matrix symmetric and giving it the relaxed structure's symmetry changes no entry by more than 0.1 GPa.

| C (GPa) | xx | yy | zz | yz | xz | xy |
| --- | --- | --- | --- | --- | --- | --- |
| xx | 96.5 | 34.5 | 50.4 | 0.0 | −10.0 | 0.0 |
| yy | 34.5 | 106.4 | 45.9 | 0.0 | 1.3 | 0.0 |
| zz | 50.4 | 45.9 | 109.0 | 0.0 | −0.6 | 0.0 |
| yz | 0.0 | 0.0 | 0.0 | 26.5 | 0.0 | −4.7 |
| xz | −10.0 | 1.3 | −0.6 | 0.0 | 27.5 | 0.0 |
| xy | 0.0 | 0.0 | 0.0 | −4.7 | 0.0 | 42.5 |

Its least eigenvalue is 25.1 GPa, so it resists every strain. Its inverse is the compliance S, and one over the sum of S's upper left nine entries is the static bulk modulus under even pressure, 62.6 GPa.

#### Grüneisen parameters

The force constants were calculated again in each of the twelve strained cells. A mode with eigenvector e and angular frequency ω then has γᵢ = −⟨e|∂D/∂εᵢ|e⟩/(2ω²) = −∂ln ω/∂εᵢ, where D is the dynamical matrix, and its volume parameter is the mean of γ along x, y and z. The optical modes at Γ are these. Each tensor is given the relaxed structure's symmetry, since a supercell can have less. Modes within 0.005 THz share their mean. No separate long-range electric term is added to the phonons, so the splitting of longitudinal from transverse optical modes is missing at Γ and rough near it.

| Mode | THz | Mostly | γ xx | γ yy | γ zz | γ volume |
| --- | --- | --- | --- | --- | --- | --- |
| 4 | 0.75 | Se 63% | 0.44 | 1.97 | 0.98 | 1.13 |
| 5 | 0.76 | Se 65% | −0.48 | 1.40 | 0.87 | 0.59 |
| 6 | 0.85 | Se 60% | 0.98 | 1.10 | 1.44 | 1.17 |
| 7 | 0.91 | Se 63% | 0.73 | 0.50 | 1.82 | 1.02 |
| 8 | 1.28 | Se 67% | 1.22 | 2.61 | 1.73 | 1.86 |
| 9 | 1.37 | Se 60% | −1.10 | 1.57 | 0.36 | 0.28 |
| 10 | 1.53 | Se 72% | −0.95 | 0.28 | 0.50 | −0.06 |
| 11 | 1.56 | Se 62% | 0.25 | 0.06 | 1.42 | 0.58 |
| 12 | 1.57 | Se 61% | −0.37 | 0.38 | 0.26 | 0.09 |
| 13 | 1.59 | Se 68% | 0.95 | 1.03 | 1.53 | 1.17 |
| 14 | 1.69 | Se 68% | 0.89 | 2.66 | 1.61 | 1.72 |
| 15 | 1.74 | Se 54% | 0.48 | 0.86 | 0.59 | 0.64 |
| 16 | 1.80 | Se 89% | 0.91 | 2.04 | 1.14 | 1.36 |
| 17 | 1.88 | Se 64% | 1.19 | 1.57 | 0.48 | 1.08 |
| 18 | 1.93 | Se 68% | 0.73 | 1.11 | 0.09 | 0.65 |
| 19 | 2.02 | Se 64% | 1.83 | 3.37 | 1.97 | 2.39 |
| 20 | 2.06 | Se 63% | 0.71 | 2.10 | 0.33 | 1.05 |
| 21 | 2.10 | Se 45% | 0.04 | 0.89 | 0.58 | 0.51 |
| 22 | 2.10 | Se 47% | 0.04 | 0.89 | 0.58 | 0.51 |
| 23 | 2.15 | Se 64% | −0.47 | 0.50 | −0.89 | −0.29 |
| 24 | 2.17 | Se 57% | −0.21 | 0.94 | −0.46 | 0.09 |
| 25 | 2.28 | Se 73% | 0.34 | 0.90 | −0.22 | 0.34 |
| 26 | 2.28 | Se 72% | −0.07 | 0.78 | −0.39 | 0.11 |
| 27 | 2.36 | Se 55% | 0.10 | 0.44 | 0.16 | 0.24 |
| 28 | 2.54 | Mn 50% | −0.40 | 0.22 | 1.16 | 0.32 |
| 29 | 2.60 | Se 55% | 0.63 | 0.68 | 0.72 | 0.68 |
| 30 | 2.61 | Se 65% | 0.61 | 1.87 | 0.69 | 1.06 |
| 31 | 2.66 | Se 71% | 0.20 | 1.53 | 0.30 | 0.68 |
| 32 | 2.73 | Se 69% | 0.73 | 1.50 | 1.03 | 1.09 |
| 33 | 2.76 | Se 67% | 0.95 | 1.01 | 0.46 | 0.81 |
| 34 | 2.76 | Se 63% | 1.49 | 1.31 | 0.89 | 1.23 |
| 35 | 2.79 | Se 76% | 0.81 | 1.28 | 1.31 | 1.13 |
| 36 | 2.83 | Se 72% | 0.86 | 0.93 | 0.45 | 0.74 |
| 37 | 2.90 | Se 67% | 0.65 | 1.15 | 0.67 | 0.82 |
| 38 | 2.92 | Se 82% | 0.75 | 2.04 | 1.00 | 1.27 |
| 39 | 3.01 | Se 58% | 0.29 | 0.72 | 1.08 | 0.70 |
| 40 | 3.08 | Se 63% | 0.60 | 0.77 | 0.61 | 0.66 |
| 41 | 3.10 | Se 62% | 0.69 | 1.07 | 0.83 | 0.86 |
| 42 | 3.17 | Se 69% | 1.19 | 1.24 | 0.30 | 0.91 |
| 43 | 3.21 | Se 64% | 0.67 | 1.19 | 0.52 | 0.79 |
| 44 | 3.27 | Se 73% | 1.15 | 1.18 | 0.06 | 0.80 |
| 45 | 3.31 | Se 70% | 1.23 | 1.28 | 0.09 | 0.87 |
| 46 | 3.33 | Se 66% | 0.81 | 1.50 | 0.31 | 0.87 |
| 47 | 3.37 | Se 63% | 1.22 | 1.15 | 0.47 | 0.95 |
| 48 | 3.37 | Se 78% | 1.22 | 1.15 | 0.47 | 0.95 |
| 49 | 3.46 | Se 66% | 1.20 | 1.16 | 0.69 | 1.02 |
| 50 | 3.54 | Se 65% | 1.28 | 1.13 | 0.75 | 1.05 |
| 51 | 3.63 | Se 56% | 1.22 | 1.20 | 1.04 | 1.15 |
| 52 | 3.63 | Se 56% | 1.22 | 1.20 | 1.04 | 1.15 |
| 53 | 3.84 | Se 60% | 0.97 | 1.00 | 1.37 | 1.11 |
| 54 | 3.86 | Se 57% | 1.14 | 1.37 | 1.34 | 1.28 |
| 55 | 3.93 | Se 57% | 0.76 | 1.44 | 1.72 | 1.31 |
| 56 | 3.95 | Se 77% | 1.41 | 1.40 | 1.25 | 1.35 |
| 57 | 4.00 | Se 77% | 1.35 | 1.22 | 1.29 | 1.29 |
| 58 | 4.03 | Se 55% | 0.93 | 1.50 | 1.28 | 1.24 |
| 59 | 4.11 | Se 66% | −0.58 | 1.03 | 3.74 | 1.40 |
| 60 | 4.11 | Se 54% | 1.20 | 1.44 | 1.51 | 1.38 |
| 61 | 4.16 | Mn 47% | 1.42 | 1.49 | 0.98 | 1.30 |
| 62 | 4.29 | Se 56% | 1.00 | 1.42 | 1.93 | 1.45 |
| 63 | 4.31 | Se 56% | 0.99 | 1.39 | 1.55 | 1.31 |
| 64 | 4.32 | Se 55% | 0.99 | 1.39 | 1.55 | 1.31 |
| 65 | 4.53 | Se 48% | 0.45 | 0.63 | 1.96 | 1.01 |
| 66 | 4.61 | Se 57% | 1.00 | 1.24 | 1.43 | 1.22 |
| 67 | 4.66 | Se 42% | 1.23 | 1.89 | 2.15 | 1.76 |
| 68 | 4.69 | Se 38% | 0.85 | 1.94 | 1.96 | 1.58 |
| 69 | 4.82 | Se 52% | 1.06 | 0.95 | 1.38 | 1.13 |
| 70 | 4.93 | Mn 52% | 0.65 | 0.98 | 1.33 | 0.99 |
| 71 | 4.97 | Se 57% | 0.83 | 1.06 | 1.27 | 1.05 |
| 72 | 5.00 | Se 44% | 0.94 | 1.12 | 1.50 | 1.19 |
| 73 | 5.05 | Se 64% | 0.90 | 1.20 | 1.44 | 1.18 |
| 74 | 5.05 | Se 63% | 0.90 | 1.20 | 1.44 | 1.18 |
| 75 | 5.12 | Se 49% | 1.48 | 2.00 | 2.46 | 1.98 |
| 76 | 5.15 | Mn 52% | 1.14 | 1.46 | 1.86 | 1.49 |
| 77 | 5.19 | Se 47% | 0.65 | 1.83 | 2.00 | 1.49 |
| 78 | 5.26 | Mn 42% | 1.19 | 1.42 | 1.70 | 1.43 |
| 79 | 5.27 | Se 43% | 0.36 | 1.26 | 1.56 | 1.06 |
| 80 | 5.27 | Se 47% | 0.36 | 1.26 | 1.56 | 1.06 |
| 81 | 5.36 | Se 49% | 0.96 | 1.75 | 2.19 | 1.63 |
| 82 | 5.41 | Se 51% | 1.01 | 1.29 | 1.71 | 1.34 |
| 83 | 5.43 | Se 44% | 1.31 | 1.34 | 1.92 | 1.52 |
| 84 | 5.48 | Se 56% | 0.94 | 1.37 | 1.75 | 1.35 |
| 85 | 5.49 | Se 51% | 0.61 | 1.33 | 1.82 | 1.26 |
| 86 | 5.58 | Se 50% | 1.23 | 1.41 | 1.80 | 1.48 |
| 87 | 5.62 | Se 50% | 0.70 | 1.55 | 1.88 | 1.38 |
| 88 | 5.77 | Se 39% | 1.19 | 1.26 | 1.49 | 1.31 |
| 89 | 5.78 | Mn 39% | 0.79 | 0.97 | 1.40 | 1.06 |
| 90 | 5.88 | Se 40% | 1.20 | 1.18 | 1.63 | 1.34 |
| 91 | 5.90 | Se 45% | 0.57 | 0.85 | 1.33 | 0.92 |
| 92 | 6.05 | Se 34% | 1.26 | 1.45 | 1.93 | 1.55 |
| 93 | 6.05 | Se 49% | 1.26 | 1.45 | 1.93 | 1.55 |
| 94 | 6.08 | Se 52% | 0.95 | 1.66 | 1.60 | 1.40 |
| 95 | 6.17 | Se 37% | 0.97 | 1.59 | 1.47 | 1.34 |
| 96 | 6.21 | Mn 34% | 1.03 | 1.29 | 1.52 | 1.28 |
| 97 | 6.24 | O 37% | 1.23 | 1.10 | 1.15 | 1.16 |
| 98 | 6.26 | O 30% | 0.87 | 1.19 | 1.33 | 1.13 |
| 99 | 6.34 | O 37% | 1.10 | 1.34 | 1.20 | 1.21 |
| 100 | 6.35 | Se 40% | 0.77 | 1.71 | 1.61 | 1.36 |
| 101 | 6.37 | Se 45% | 0.67 | 1.62 | 1.64 | 1.31 |
| 102 | 6.43 | Mn 44% | 1.71 | 0.96 | 1.59 | 1.42 |
| 103 | 6.48 | Se 35% | 1.15 | 1.07 | 1.17 | 1.13 |
| 104 | 6.59 | Mn 43% | 1.84 | 1.14 | 1.57 | 1.52 |
| 105 | 6.71 | Mn 61% | 1.70 | 1.15 | 1.19 | 1.35 |
| 106 | 6.73 | Mn 45% | 2.05 | 1.37 | 1.63 | 1.68 |
| 107 | 6.85 | Mn 48% | 2.26 | 1.22 | 1.83 | 1.77 |
| 108 | 6.86 | Mn 60% | 2.02 | 1.26 | 1.33 | 1.54 |
| 109 | 6.99 | O 66% | 0.26 | −0.68 | 0.24 | −0.06 |
| 110 | 7.39 | O 34% | 4.08 | 2.41 | 0.88 | 2.46 |
| 111 | 7.48 | O 48% | 0.52 | 0.05 | 0.65 | 0.41 |
| 112 | 7.61 | O 58% | −0.20 | −0.37 | 0.21 | −0.12 |
| 113 | 7.62 | O 56% | −0.22 | −0.33 | 0.26 | −0.10 |
| 114 | 7.70 | Se 77% | 0.67 | 0.87 | 0.54 | 0.69 |
| 115 | 7.73 | Se 86% | 0.60 | 1.00 | 0.47 | 0.69 |
| 116 | 8.01 | O 51% | 0.35 | 0.78 | 0.20 | 0.44 |
| 117 | 8.02 | O 50% | 0.35 | 0.78 | 0.20 | 0.44 |
| 118 | 8.07 | O 68% | −0.04 | −0.06 | 0.22 | 0.04 |
| 119 | 8.18 | Se 87% | 0.24 | 0.96 | 0.46 | 0.55 |
| 120 | 8.19 | Se 87% | 0.24 | 0.96 | 0.46 | 0.55 |
| 121 | 8.24 | Se 92% | 0.28 | 0.95 | 0.56 | 0.60 |
| 122 | 8.24 | Se 81% | 0.77 | 0.42 | 0.23 | 0.47 |
| 123 | 8.26 | Se 94% | 0.33 | 1.05 | 0.63 | 0.67 |
| 124 | 8.29 | Se 97% | 0.32 | 0.17 | 0.25 | 0.25 |
| 125 | 8.49 | O 43% | 2.34 | 1.14 | 0.55 | 1.34 |
| 126 | 8.58 | Se 73% | 0.72 | 0.50 | 0.48 | 0.57 |
| 127 | 8.59 | Se 71% | 0.72 | 0.50 | 0.48 | 0.57 |
| 128 | 8.69 | Se 99% | 0.45 | 0.51 | 0.63 | 0.53 |
| 129 | 8.71 | Se 97% | 0.46 | 0.51 | 0.64 | 0.54 |
| 130 | 8.94 | Se 33% | 0.97 | 0.28 | 0.54 | 0.60 |
| 131 | 8.94 | Se 36% | 0.97 | 0.28 | 0.54 | 0.60 |
| 132 | 9.32 | Ti 56% | 1.43 | 0.65 | 0.58 | 0.89 |
| 133 | 9.37 | O 46% | 1.83 | 1.58 | 0.13 | 1.18 |
| 134 | 9.69 | O 63% | −0.12 | −0.34 | −0.23 | −0.23 |
| 135 | 9.71 | O 48% | −0.32 | −0.38 | 0.15 | −0.18 |
| 136 | 9.72 | O 49% | −0.32 | −0.38 | 0.15 | −0.18 |
| 137 | 9.81 | O 62% | −0.15 | −0.38 | −0.19 | −0.24 |
| 138 | 10.45 | O 73% | −0.08 | 0.15 | −0.24 | −0.06 |
| 139 | 10.79 | O 81% | 2.12 | 1.62 | 0.74 | 1.50 |
| 140 | 11.30 | O 90% | 2.39 | 1.33 | 0.68 | 1.47 |
| 141 | 12.29 | O 46% | 0.87 | 0.54 | 1.28 | 0.89 |
| 142 | 12.29 | O 46% | 0.87 | 0.54 | 1.28 | 0.89 |
| 143 | 12.75 | O 60% | 1.03 | 1.82 | 0.71 | 1.19 |
| 144 | 13.65 | O 67% | 0.45 | 0.40 | 0.92 | 0.59 |
| 145 | 13.71 | O 64% | 0.37 | 0.40 | 0.89 | 0.56 |
| 146 | 14.12 | O 59% | 0.82 | 1.37 | 0.64 | 0.94 |
| 147 | 14.22 | O 78% | 0.89 | 0.48 | 1.04 | 0.81 |
| 148 | 14.22 | O 78% | 0.89 | 0.48 | 1.04 | 0.81 |
| 149 | 15.02 | O 84% | 0.13 | 1.93 | 1.21 | 1.09 |
| 150 | 15.03 | O 84% | 0.14 | 1.94 | 1.23 | 1.10 |
| 151 | 15.24 | O 91% | 1.07 | 1.18 | 1.55 | 1.27 |
| 152 | 15.44 | O 55% | 0.60 | 0.61 | 0.67 | 0.63 |
| 153 | 15.52 | O 57% | 0.62 | 0.58 | 0.65 | 0.62 |
| 154 | 17.24 | O 76% | 1.45 | 0.60 | 0.85 | 0.97 |
| 155 | 17.25 | O 77% | 1.48 | 0.62 | 0.86 | 0.98 |
| 156 | 17.86 | O 71% | 1.25 | 0.51 | 0.82 | 0.86 |
| 157 | 20.09 | O 80% | 0.79 | 0.26 | 0.44 | 0.50 |
| 158 | 20.10 | O 80% | 0.79 | 0.27 | 0.43 | 0.50 |
| 159 | 20.47 | O 77% | 1.15 | 0.38 | 0.50 | 0.68 |
| 160 | 21.77 | O 93% | 0.43 | 0.47 | 0.69 | 0.53 |
| 161 | 24.51 | O 92% | −0.96 | −0.40 | 0.08 | −0.43 |
| 162 | 24.93 | O 91% | −1.00 | −0.40 | 0.02 | −0.46 |

Over the whole mesh, with the branches numbered by frequency at each wave vector:

| Branch | Range (THz) | Mean γ | Its standard deviation | Heat capacity at 300 K (k) | Mostly |
| --- | --- | --- | --- | --- | --- |
| 1 | 0.30 to 1.45 | 1.28 | 1.16 | 0.997 | Se 63% |
| 2 | 0.34 to 1.48 | 0.73 | 1.37 | 0.997 | Se 61% |
| 3 | 0.60 to 1.60 | 0.34 | 0.81 | 0.996 | Se 60% |
| 4 | 0.62 to 1.61 | 0.23 | 0.74 | 0.996 | Se 60% |
| 5 | 0.67 to 1.72 | 0.18 | 0.52 | 0.995 | Se 59% |
| 6 | 0.93 to 1.74 | 0.48 | 0.60 | 0.995 | Se 62% |
| 7 | 1.07 to 1.84 | 0.60 | 0.57 | 0.995 | Se 63% |
| 8 | 1.23 to 1.86 | 0.51 | 0.52 | 0.994 | Se 63% |
| 9 | 1.28 to 1.90 | 0.67 | 0.60 | 0.994 | Se 64% |
| 10 | 1.42 to 1.94 | 0.41 | 0.43 | 0.993 | Se 63% |
| 11 | 1.46 to 2.03 | 0.40 | 0.31 | 0.993 | Se 63% |
| 12 | 1.57 to 2.05 | 0.55 | 0.32 | 0.993 | Se 65% |
| 13 | 1.64 to 2.13 | 0.46 | 0.38 | 0.992 | Se 64% |
| 14 | 1.71 to 2.17 | 0.53 | 0.37 | 0.992 | Se 64% |
| 15 | 1.78 to 2.21 | 0.65 | 0.32 | 0.992 | Se 67% |
| 16 | 1.83 to 2.22 | 0.64 | 0.34 | 0.991 | Se 67% |
| 17 | 1.91 to 2.36 | 0.70 | 0.27 | 0.991 | Se 67% |
| 18 | 1.96 to 2.41 | 0.76 | 0.31 | 0.990 | Se 69% |
| 19 | 2.00 to 2.46 | 0.59 | 0.21 | 0.990 | Se 66% |
| 20 | 2.07 to 2.48 | 0.47 | 0.20 | 0.989 | Se 67% |
| 21 | 2.10 to 2.52 | 0.44 | 0.17 | 0.989 | Se 65% |
| 22 | 2.12 to 2.55 | 0.46 | 0.26 | 0.989 | Se 66% |
| 23 | 2.15 to 2.56 | 0.44 | 0.21 | 0.988 | Se 66% |
| 24 | 2.21 to 2.58 | 0.44 | 0.21 | 0.988 | Se 64% |
| 25 | 2.26 to 2.59 | 0.40 | 0.22 | 0.987 | Se 64% |
| 26 | 2.32 to 2.62 | 0.48 | 0.18 | 0.987 | Se 63% |
| 27 | 2.35 to 2.66 | 0.55 | 0.15 | 0.986 | Se 65% |
| 28 | 2.48 to 2.68 | 0.63 | 0.16 | 0.986 | Se 64% |
| 29 | 2.53 to 2.75 | 0.63 | 0.16 | 0.985 | Se 64% |
| 30 | 2.58 to 2.80 | 0.64 | 0.14 | 0.985 | Se 64% |
| 31 | 2.61 to 2.85 | 0.69 | 0.17 | 0.984 | Se 67% |
| 32 | 2.65 to 2.87 | 0.70 | 0.16 | 0.984 | Se 67% |
| 33 | 2.71 to 2.92 | 0.78 | 0.16 | 0.983 | Se 68% |
| 34 | 2.76 to 2.98 | 0.75 | 0.14 | 0.983 | Se 68% |
| 35 | 2.79 to 3.01 | 0.79 | 0.15 | 0.982 | Se 69% |
| 36 | 2.83 to 3.04 | 0.83 | 0.17 | 0.982 | Se 70% |
| 37 | 2.86 to 3.08 | 0.85 | 0.12 | 0.981 | Se 70% |
| 38 | 2.93 to 3.12 | 0.88 | 0.15 | 0.981 | Se 69% |
| 39 | 2.97 to 3.15 | 0.87 | 0.10 | 0.980 | Se 67% |
| 40 | 3.04 to 3.18 | 0.83 | 0.12 | 0.980 | Se 68% |
| 41 | 3.09 to 3.22 | 0.80 | 0.15 | 0.979 | Se 68% |
| 42 | 3.16 to 3.26 | 0.83 | 0.13 | 0.978 | Se 69% |
| 43 | 3.20 to 3.30 | 0.88 | 0.18 | 0.978 | Se 69% |
| 44 | 3.24 to 3.35 | 0.90 | 0.14 | 0.977 | Se 68% |
| 45 | 3.29 to 3.38 | 0.93 | 0.14 | 0.977 | Se 67% |
| 46 | 3.32 to 3.45 | 0.94 | 0.16 | 0.976 | Se 63% |
| 47 | 3.36 to 3.49 | 0.92 | 0.16 | 0.975 | Se 63% |
| 48 | 3.39 to 3.53 | 0.99 | 0.13 | 0.975 | Se 63% |
| 49 | 3.44 to 3.64 | 1.00 | 0.15 | 0.974 | Se 64% |
| 50 | 3.50 to 3.69 | 0.99 | 0.12 | 0.973 | Se 64% |
| 51 | 3.53 to 3.72 | 1.00 | 0.15 | 0.972 | Se 64% |
| 52 | 3.57 to 3.76 | 1.03 | 0.12 | 0.971 | Se 61% |
| 53 | 3.59 to 3.84 | 1.03 | 0.12 | 0.971 | Se 64% |
| 54 | 3.62 to 3.87 | 1.00 | 0.12 | 0.970 | Se 62% |
| 55 | 3.81 to 3.96 | 1.16 | 0.11 | 0.969 | Se 56% |
| 56 | 3.86 to 4.02 | 1.23 | 0.12 | 0.968 | Se 58% |
| 57 | 3.93 to 4.05 | 1.25 | 0.10 | 0.967 | Se 57% |
| 58 | 4.01 to 4.17 | 1.26 | 0.10 | 0.966 | Se 59% |
| 59 | 4.06 to 4.27 | 1.31 | 0.13 | 0.964 | Se 54% |
| 60 | 4.10 to 4.29 | 1.30 | 0.11 | 0.963 | Se 52% |
| 61 | 4.16 to 4.35 | 1.34 | 0.11 | 0.962 | Se 54% |
| 62 | 4.22 to 4.39 | 1.35 | 0.13 | 0.962 | Se 55% |
| 63 | 4.28 to 4.53 | 1.33 | 0.11 | 0.960 | Se 53% |
| 64 | 4.35 to 4.58 | 1.30 | 0.11 | 0.959 | Se 55% |
| 65 | 4.42 to 4.61 | 1.32 | 0.12 | 0.958 | Se 56% |
| 66 | 4.47 to 4.64 | 1.34 | 0.13 | 0.957 | Se 56% |
| 67 | 4.52 to 4.73 | 1.35 | 0.14 | 0.956 | Se 53% |
| 68 | 4.56 to 4.75 | 1.41 | 0.17 | 0.955 | Se 52% |
| 69 | 4.62 to 4.88 | 1.31 | 0.16 | 0.953 | Se 48% |
| 70 | 4.67 to 4.94 | 1.30 | 0.17 | 0.952 | Se 43% |
| 71 | 4.75 to 4.98 | 1.33 | 0.22 | 0.951 | Se 44% |
| 72 | 4.79 to 5.01 | 1.32 | 0.21 | 0.950 | Se 45% |
| 73 | 4.84 to 5.06 | 1.36 | 0.27 | 0.948 | Se 41% |
| 74 | 4.85 to 5.10 | 1.32 | 0.27 | 0.947 | Se 42% |
| 75 | 5.07 to 5.14 | 1.55 | 0.21 | 0.946 | Mn 43% |
| 76 | 5.09 to 5.19 | 1.59 | 0.23 | 0.945 | Mn 44% |
| 77 | 5.17 to 5.25 | 1.50 | 0.13 | 0.944 | Se 44% |
| 78 | 5.20 to 5.28 | 1.45 | 0.13 | 0.943 | Se 45% |
| 79 | 5.26 to 5.32 | 1.39 | 0.19 | 0.942 | Se 47% |
| 80 | 5.30 to 5.39 | 1.39 | 0.25 | 0.941 | Se 47% |
| 81 | 5.32 to 5.46 | 1.32 | 0.18 | 0.940 | Se 47% |
| 82 | 5.35 to 5.48 | 1.34 | 0.16 | 0.939 | Se 46% |
| 83 | 5.44 to 5.56 | 1.33 | 0.16 | 0.938 | Se 45% |
| 84 | 5.48 to 5.61 | 1.28 | 0.17 | 0.937 | Se 48% |
| 85 | 5.51 to 5.65 | 1.31 | 0.16 | 0.936 | Se 46% |
| 86 | 5.56 to 5.69 | 1.27 | 0.18 | 0.935 | Se 49% |
| 87 | 5.61 to 5.73 | 1.27 | 0.18 | 0.934 | Se 45% |
| 88 | 5.65 to 5.79 | 1.31 | 0.19 | 0.933 | Se 43% |
| 89 | 5.69 to 5.82 | 1.36 | 0.14 | 0.932 | Se 45% |
| 90 | 5.75 to 5.87 | 1.40 | 0.11 | 0.931 | Se 45% |
| 91 | 5.79 to 5.95 | 1.36 | 0.09 | 0.929 | Se 41% |
| 92 | 5.84 to 6.01 | 1.44 | 0.07 | 0.928 | Se 41% |
| 93 | 5.94 to 6.06 | 1.46 | 0.07 | 0.927 | Se 43% |
| 94 | 5.98 to 6.10 | 1.43 | 0.06 | 0.926 | Se 42% |
| 95 | 6.04 to 6.20 | 1.40 | 0.09 | 0.924 | Se 39% |
| 96 | 6.09 to 6.24 | 1.46 | 0.12 | 0.923 | Se 37% |
| 97 | 6.13 to 6.26 | 1.42 | 0.13 | 0.922 | Mn 37% |
| 98 | 6.19 to 6.29 | 1.41 | 0.10 | 0.921 | Se 36% |
| 99 | 6.25 to 6.35 | 1.38 | 0.08 | 0.919 | Se 36% |
| 100 | 6.29 to 6.38 | 1.33 | 0.06 | 0.918 | Se 36% |
| 101 | 6.36 to 6.44 | 1.42 | 0.11 | 0.917 | Mn 41% |
| 102 | 6.42 to 6.47 | 1.43 | 0.10 | 0.916 | Mn 39% |
| 103 | 6.45 to 6.59 | 1.59 | 0.15 | 0.914 | Mn 44% |
| 104 | 6.50 to 6.62 | 1.60 | 0.10 | 0.913 | Mn 44% |
| 105 | 6.53 to 6.69 | 1.61 | 0.24 | 0.911 | Mn 45% |
| 106 | 6.57 to 6.74 | 1.64 | 0.18 | 0.910 | Mn 44% |
| 107 | 6.69 to 7.11 | 1.05 | 0.36 | 0.904 | O 40% |
| 108 | 6.80 to 7.17 | 1.04 | 0.50 | 0.903 | O 42% |
| 109 | 6.88 to 7.28 | 0.53 | 0.52 | 0.900 | O 56% |
| 110 | 7.03 to 7.44 | 1.01 | 0.78 | 0.895 | O 52% |
| 111 | 7.06 to 7.55 | 0.00 | 0.19 | 0.893 | O 57% |
| 112 | 7.06 to 7.58 | −0.03 | 0.13 | 0.892 | O 58% |
| 113 | 7.55 to 7.65 | 0.49 | 0.20 | 0.886 | Se 54% |
| 114 | 7.56 to 7.74 | 0.58 | 0.14 | 0.884 | Se 68% |
| 115 | 7.73 to 7.93 | 0.53 | 0.32 | 0.878 | Se 46% |
| 116 | 7.87 to 8.06 | 0.43 | 0.25 | 0.874 | O 48% |
| 117 | 7.89 to 8.15 | 0.58 | 0.18 | 0.873 | Se 38% |
| 118 | 7.97 to 8.16 | 0.48 | 0.22 | 0.872 | Se 46% |
| 119 | 8.02 to 8.22 | 0.62 | 0.17 | 0.870 | Se 62% |
| 120 | 8.03 to 8.24 | 0.62 | 0.12 | 0.869 | Se 71% |
| 121 | 8.12 to 8.26 | 0.66 | 0.12 | 0.868 | Se 81% |
| 122 | 8.13 to 8.31 | 0.51 | 0.20 | 0.867 | Se 82% |
| 123 | 8.15 to 8.40 | 0.50 | 0.16 | 0.866 | Se 71% |
| 124 | 8.17 to 8.43 | 0.40 | 0.16 | 0.865 | Se 65% |
| 125 | 8.20 to 8.49 | 0.78 | 0.56 | 0.864 | Se 49% |
| 126 | 8.20 to 8.70 | 0.39 | 0.20 | 0.859 | Se 68% |
| 127 | 8.25 to 8.70 | 0.52 | 0.51 | 0.858 | Se 63% |
| 128 | 8.26 to 8.71 | 0.80 | 0.50 | 0.857 | Se 64% |
| 129 | 8.64 to 8.73 | 0.50 | 0.04 | 0.853 | Se 94% |
| 130 | 8.64 to 9.17 | 0.41 | 0.26 | 0.850 | Se 54% |
| 131 | 8.66 to 9.19 | 0.35 | 0.23 | 0.849 | Se 54% |
| 132 | 8.67 to 9.29 | 0.66 | 0.23 | 0.847 | Se 43% |
| 133 | 9.06 to 9.55 | 0.39 | 0.28 | 0.832 | Ti 41% |
| 134 | 9.08 to 9.63 | 0.32 | 0.24 | 0.831 | Ti 40% |
| 135 | 9.44 to 9.79 | 0.40 | 0.34 | 0.823 | O 50% |
| 136 | 9.62 to 9.91 | −0.06 | 0.18 | 0.819 | O 58% |
| 137 | 9.77 to 9.98 | 0.04 | 0.32 | 0.816 | O 60% |
| 138 | 10.01 to 10.44 | 0.25 | 0.11 | 0.806 | O 67% |
| 139 | 10.79 to 10.94 | 1.64 | 0.10 | 0.783 | O 82% |
| 140 | 10.99 to 11.48 | 1.61 | 0.08 | 0.770 | O 85% |
| 141 | 12.20 to 13.06 | 0.70 | 0.06 | 0.717 | O 47% |
| 142 | 12.20 to 13.07 | 0.70 | 0.06 | 0.717 | O 47% |
| 143 | 12.77 to 13.34 | 0.97 | 0.18 | 0.702 | O 62% |
| 144 | 13.14 to 13.63 | 0.78 | 0.07 | 0.694 | O 66% |
| 145 | 13.26 to 13.96 | 0.85 | 0.11 | 0.686 | O 65% |
| 146 | 13.90 to 14.22 | 0.92 | 0.05 | 0.665 | O 58% |
| 147 | 14.23 to 14.81 | 0.62 | 0.08 | 0.653 | O 74% |
| 148 | 14.23 to 14.82 | 0.62 | 0.08 | 0.652 | O 74% |
| 149 | 14.76 to 15.39 | 0.64 | 0.17 | 0.627 | O 59% |
| 150 | 14.77 to 15.46 | 0.65 | 0.18 | 0.626 | O 59% |
| 151 | 15.27 to 17.51 | 1.07 | 0.10 | 0.582 | O 85% |
| 152 | 15.28 to 17.87 | 0.79 | 0.12 | 0.569 | O 78% |
| 153 | 15.30 to 17.98 | 0.75 | 0.10 | 0.566 | O 77% |
| 154 | 17.31 to 19.41 | 0.74 | 0.11 | 0.513 | O 77% |
| 155 | 17.34 to 19.51 | 0.63 | 0.11 | 0.506 | O 77% |
| 156 | 17.93 to 19.69 | 0.64 | 0.10 | 0.499 | O 76% |
| 157 | 19.75 to 20.60 | 0.57 | 0.07 | 0.446 | O 80% |
| 158 | 19.81 to 20.90 | 0.49 | 0.13 | 0.442 | O 82% |
| 159 | 19.97 to 21.86 | 0.36 | 0.31 | 0.429 | O 82% |
| 160 | 20.88 to 21.90 | 0.39 | 0.30 | 0.410 | O 89% |
| 161 | 22.36 to 24.47 | −0.34 | 0.08 | 0.346 | O 92% |
| 162 | 22.37 to 24.87 | −0.35 | 0.08 | 0.343 | O 92% |

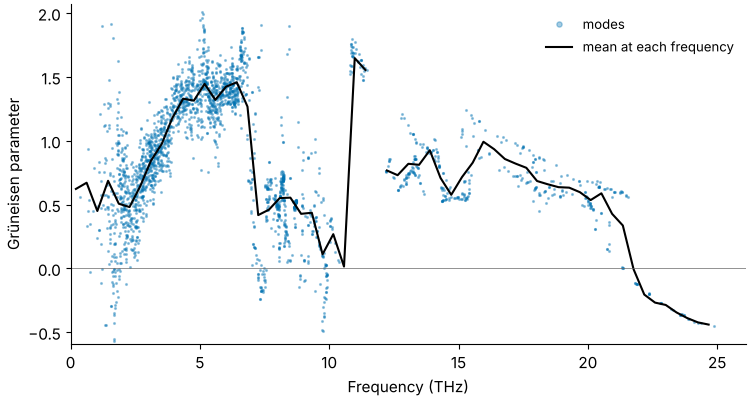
The volume Grüneisen parameters of 2,500 modes of S3 picked at random from the mesh, of which 14 lie outside the plot. A positive one softens as the crystal swells. Modes with a negative one hold 4.5% of the heat capacity at 300 K.

#### Expansion to first order

Warming at a fixed cell builds up a thermal pressure, positive in compression, whose slope with temperature is Σ c·γᵢ/V over the modes, where c is a mode's heat capacity. Letting the cell yield turns that into α = S·Σ c·γ/V. At 300 K, Cv = 2.6606 k per atom and V = 18.640 Å³ per atom, so Cv/V = 1.9707 MPa/K.

| Direction | γ, weighted by heat capacity | Thermal pressure's slope (MPa/K) | α (10⁻⁶/K) |
| --- | --- | --- | --- |
| xx | 0.784 | 1.545 | 8.43 |
| yy | 0.994 | 1.959 | 12.46 |
| zz | 0.906 | 1.785 | 7.27 |
| yz | 0.000 | 0.000 | 0.00 |
| xz | 0.055 | 0.108 | 6.56 |
| xy | 0.000 | 0.000 | 0.00 |

The first three add up to a volume coefficient of 28.2×10⁻⁶/K, and the shears are engineering strains. The tensor's principal values are 4.5, 11.2, 12.5×10⁻⁶/K. Zero-point motion alone swells the static cell by 0.44% in volume. The heat capacity at constant pressure adds T·V·α·C·α, which is 0.0207 k per atom at 300 K.

| T (K) | γ = αBV/Cv | α along a (10⁻⁶/K) | along b | along c | α volume | Volume over the static one (%) | Cp (J/(K mol of atoms)) |
| --- | --- | --- | --- | --- | --- | --- | --- |
| 30 | 0.728 | 1.39 | 2.10 | −0.67 | 3.03 | 0.444 | 2.927 |
| 40 | 0.787 | 2.12 | 3.42 | −0.42 | 5.42 | 0.448 | 4.836 |
| 50 | 0.836 | 2.79 | 4.66 | 0.19 | 7.98 | 0.455 | 6.699 |
| 75 | 0.900 | 4.19 | 7.13 | 2.03 | 13.75 | 0.482 | 10.743 |
| 100 | 0.917 | 5.28 | 8.79 | 3.47 | 17.95 | 0.522 | 13.778 |
| 125 | 0.918 | 6.11 | 9.91 | 4.46 | 20.88 | 0.571 | 16.003 |
| 150 | 0.916 | 6.74 | 10.67 | 5.14 | 22.95 | 0.626 | 17.662 |
| 200 | 0.908 | 7.59 | 11.62 | 6.02 | 25.62 | 0.748 | 19.918 |
| 250 | 0.900 | 8.11 | 12.14 | 6.54 | 27.18 | 0.880 | 21.342 |
| 300 | 0.894 | 8.43 | 12.46 | 6.88 | 28.16 | 1.019 | 22.293 |
| 350 | 0.889 | 8.65 | 12.66 | 7.11 | 28.81 | 1.161 | 22.959 |
| 400 | 0.886 | 8.80 | 12.80 | 7.27 | 29.26 | 1.307 | 23.443 |
| 450 | 0.883 | 8.91 | 12.89 | 7.39 | 29.58 | 1.454 | 23.806 |
| 500 | 0.881 | 8.98 | 12.96 | 7.48 | 29.82 | 1.602 | 24.088 |
| 600 | 0.878 | 9.09 | 13.05 | 7.60 | 30.14 | 1.902 | 24.496 |
| 700 | 0.876 | 9.15 | 13.11 | 7.68 | 30.34 | 2.205 | 24.779 |
| 800 | 0.875 | 9.19 | 13.15 | 7.73 | 30.47 | 2.509 | 24.991 |
| 900 | 0.874 | 9.22 | 13.17 | 7.77 | 30.56 | 2.814 | 25.161 |
| 1000 | 0.873 | 9.24 | 13.19 | 7.79 | 30.62 | 3.120 | 25.303 |

Under 30 K the mesh is too coarse for the few modes that count.

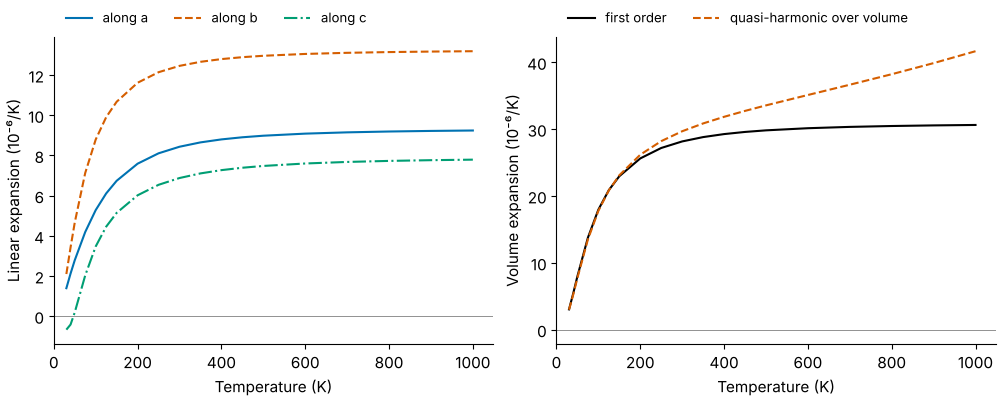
The coefficients of thermal expansion of S3, along the conventional cell's axes to first order (left) and of its volume (right). The quasi-harmonic curve ends where its least free energy leaves the volumes in the fit, or at 1,000 K.

#### The quasi-harmonic approximation over volume

At each of these volumes the cell's shape and the atoms were relaxed in the static potential, and the phonons were calculated again. Energies are in meV per atom, the static one being measured from the static minimum.

| Change (%) | Volume (Å³/atom) | Static energy | Static pressure (GPa) | Lowest mode (THz) | Mean (THz) | Phonons' free energy at 0 K | 300 K | 600 K | 900 K | In the fit |
| --- | --- | --- | --- | --- | --- | --- | --- | --- | --- | --- |
| −3.5 | 17.987 | 4.64 | 2.289 | 0.30 | 6.805 | 42.22 | −6.28 | −128.33 | −289.23 | no |
| −2.0 | 18.267 | 1.51 | 1.321 | 0.30 | 6.747 | 41.86 | −6.93 | −129.53 | −290.99 | yes |
| −1.0 | 18.453 | 0.37 | 0.640 | 0.31 | 6.701 | 41.57 | −7.47 | −130.51 | −292.44 | yes |
| 0.0 | 18.640 | 0.00 | 0.000 | 0.30 | 6.649 | 41.25 | −8.24 | −131.95 | −294.56 | yes |
| 1.0 | 18.826 | 0.36 | −0.613 | 0.30 | 6.597 | 40.93 | −8.96 | −133.30 | −296.56 | yes |
| 2.0 | 19.013 | 1.42 | −1.202 | 0.30 | 6.546 | 40.61 | −9.70 | −134.68 | −298.60 | yes |
| 3.5 | 19.292 | 4.26 | −2.042 | 0.30 | 6.467 | 40.12 | −10.89 | −136.90 | −301.89 | yes |
| 5.0 | 19.572 | 8.51 | −2.823 | 0.29 | 6.387 | 39.62 | −12.14 | −139.25 | −305.37 | yes |
| 7.0 | 19.945 | 16.20 | −3.767 | 0.29 | 6.282 | 38.97 | −13.85 | −142.48 | −310.15 | yes |
| 9.5 | 20.411 | 28.68 | −4.793 | 0.28 | 6.157 | 38.19 | −15.90 | −146.38 | −315.94 | yes |

Modes that are imaginary or under 0.1 THz are left out of the sums, and take their entropy with them. So the fit uses the longest run of volumes round the static one in which a real lowest mode keeps a third of its frequency, the share that is left out changes by under 0.05%, the cell relaxed, and the results lie on smooth curves.

The static energy is fitted by a third-order Birch–Murnaghan curve, which gives the calculated pressures within 0.03 GPa, and the phonons' free energy by a parabola, which misses it at 300 K by at most 0.088 meV per atom. Their sum F is least at the equilibrium volume. There B = V·∂²F/∂V², α = (∂s/∂V)/B with s the entropy, and Cp = Cv + T·V·B·α².

| T (K) | Volume (Å³/atom) | B (GPa) | α volume (10⁻⁶/K) | The same to first order | Cp (J/(K mol of atoms)) |
| --- | --- | --- | --- | --- | --- |
| 0 | 18.7215 | 62.3 | 0.0 | 0.0 | 0.000 |
| 50 | 18.7236 | 62.2 | 7.7 | 8.0 | 6.737 |
| 75 | 18.7290 | 62.0 | 13.5 | 13.8 | 10.792 |
| 100 | 18.7359 | 61.8 | 17.8 | 18.0 | 13.827 |
| 125 | 18.7450 | 61.5 | 20.8 | 20.9 | 16.050 |
| 150 | 18.7558 | 61.2 | 23.1 | 23.0 | 17.706 |
| 200 | 18.7788 | 60.6 | 26.2 | 25.6 | 19.959 |
| 250 | 18.8045 | 60.0 | 28.2 | 27.2 | 21.382 |
| 300 | 18.8319 | 59.3 | 29.7 | 28.2 | 22.334 |
| 350 | 18.8603 | 58.7 | 30.9 | 28.8 | 23.003 |
| 400 | 18.8897 | 58.0 | 31.8 | 29.3 | 23.492 |
| 450 | 18.9203 | 57.3 | 32.7 | 29.6 | 23.864 |
| 500 | 18.9519 | 56.7 | 33.6 | 29.8 | 24.156 |
| 600 | 19.0167 | 55.3 | 35.1 | 30.1 | 24.592 |
| 700 | 19.0853 | 53.8 | 36.6 | 30.3 | 24.915 |
| 800 | 19.1566 | 52.4 | 38.2 | 30.5 | 25.180 |
| 900 | 19.2316 | 50.9 | 39.9 | 30.6 | 25.415 |
| 1000 | 19.3104 | 49.4 | 41.7 | 30.6 | 25.638 |

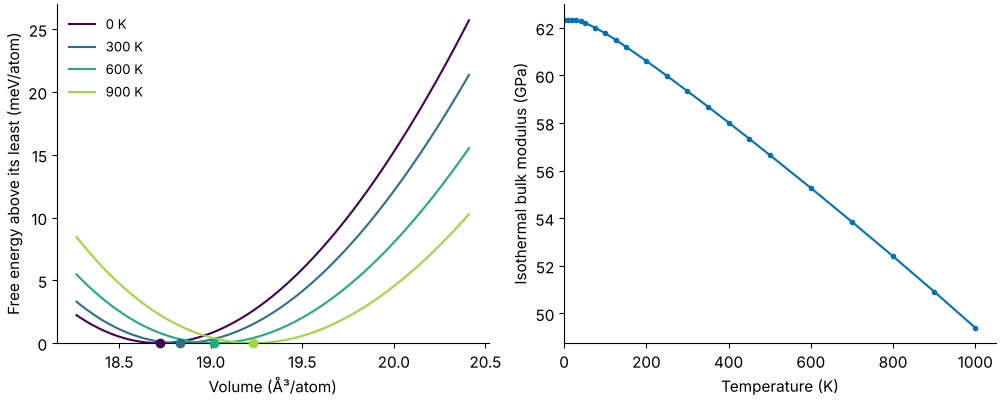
The fitted quasi-harmonic free energy of S3 against volume, each curve measured from its own lowest value, with a dot on each minimum that lies inside the range (left). The bulk modulus is the curvature at the minimum (right).

#### Error bars

The first-order calculation was repeated with a supercell of 1080 atoms, a mesh of 10×8×2 and strains of ±1.0%. Its lowest mode is 0.34 THz. At 300 K the two runs give the following.

| Run | α along a (10⁻⁶/K) | along b | along c | α volume | γ = αBV/Cv | Static B (GPa) | Cp (J/(K mol of atoms)) | Entropy (J/(K mol of atoms)) |
| --- | --- | --- | --- | --- | --- | --- | --- | --- |
| Main | 8.43 | 12.46 | 6.88 | 28.16 | 0.89 | 62.56 | 22.29 | 30.91 |
| Repeated | 9.27 | 12.57 | 6.38 | 28.62 | 0.91 | 62.76 | 22.30 | 30.91 |

The fit over volume was repeated without an outer volume.

| Fit | B (GPa) | α volume (10⁻⁶/K) |
| --- | --- | --- |
| All volumes | 59.34 | 29.68 |
| Without the smallest | 60.00 | 30.32 |
| Without the largest | 58.32 | 29.88 |

| Value | Source | Arithmetic | Change |
| --- | --- | --- | --- |
| Volume expansion, first order (10⁻⁶/K) | supercell, mesh and strain | 28.62 − 28.16 | 0.46 |
| Volume expansion, first order (10⁻⁶/K) | the two theories | 29.68 − 28.16 | 1.52 |
| Volume expansion, quasi-harmonic over volume (10⁻⁶/K) | the two theories | 28.16 − 29.68 | −1.52 |
| Volume expansion, quasi-harmonic over volume (10⁻⁶/K) | the fit's range | 30.32 − 29.68 | 0.64 |
| Grüneisen parameter, αBV/Cv | supercell, mesh and strain | 0.91 − 0.89 | 0.02 |
| Grüneisen parameter, αBV/Cv | the two theories | 1.52 × 0.0317, which is BV/Cv in 10⁶ K | 0.05 |
| Cp (J/(K mol of atoms)) | supercell, mesh and strain | 22.30 − 22.29 | 0.01 |
| Cp (J/(K mol of atoms)) | the expansion's bar | 2 × 1.59/28.16 × 0.17, which is Cp − Cv | 0.02 |
| Vibrational entropy (J/(K mol of atoms)) | supercell, mesh and strain | 30.91 − 30.91 | 0.00 |
| Static bulk modulus (GPa) | supercell, mesh and strain | 62.76 − 62.56 | 0.20 |
| Bulk modulus, quasi-harmonic over volume (GPa) | the fit's range | 58.32 − 59.34 | −1.02 |

A value's bar is the root of the sum of the squares of its changes, and at least one in the last place that is printed.

### The polymorph's values

| At 300 K | Value | Error bar | The bar covers |
| --- | --- | --- | --- |
| Volume expansion, first order (10⁻⁶/K) | 28.2 | ±1.6 | supercell, mesh and strain; the two theories |
| Volume expansion, quasi-harmonic over volume (10⁻⁶/K) | 29.7 | ±1.6 | the two theories; the fit's range |
| Grüneisen parameter, αBV/Cv | 0.89 | ±0.05 | supercell, mesh and strain; the two theories |
| Cp (J/(K mol of atoms)) | 22.29 | ±0.02 | supercell, mesh and strain; the expansion's bar |
| Vibrational entropy (J/(K mol of atoms)) | 30.91 | ±0.01 | supercell, mesh and strain |
| Static bulk modulus (GPa) | 62.6 | ±0.2 | supercell, mesh and strain |
| Bulk modulus, quasi-harmonic over volume (GPa) | 59.3 | ±1.0 | the fit's range |
| Cp (J/(g K)) | 0.397 | ±0.001 | supercell, mesh and strain; the expansion's bar |
| Debye temperature of the hot limit, from the mean square frequency (K) | 510 | not calculated | nothing |

The linear expansion of S3 at 300 K, to first order and in 10⁻⁶/K, is:

| Run | Along a | Along b | Along c | Least principal value | Middle | Greatest |
| --- | --- | --- | --- | --- | --- | --- |
| Main | 8.4 | 12.5 | 6.9 | 4.5 | 11.2 | 12.5 |
| Repeated with other settings | 9.3 | 12.6 | 6.4 | 4.4 | 11.7 | 12.6 |

As a test, six supercells were drawn from the harmonic phonons' own distribution of displacements, with zero-point motion. This is the rms force that the harmonic constants miss in them, as a share of the whole, at the first of 100, 300 and 600 K where it passes 40%. The test's supercell is smaller than the phonons', and has harmonic constants of its own. A large share need not shift an element's mean frequency much.

| T (K) | All atoms of S3 | O | Ti | Mn | Se |
| --- | --- | --- | --- | --- | --- |
| 600 | 35% | 34% | 32% | 47% | 33% |

No bar covers anharmonicity beyond the quasi-harmonic level or the functional's error. The potential has no spins, so magnetic order, its heat capacity and its coupling to the lattice are left out. For Mn in S3 47% of the rms force isn't harmonic at 600 K, so that element's motion is rough from there. No separate long-range electric term is added to the phonons, so the splitting of longitudinal from transverse optical modes is missing at Γ and rough near it. Values above room temperature assume that the phase survives.

## Thermal conductivity of the lattice of polymorph S3

The phonons here are calculated in the learned interatomic potential that was used for the structure search.

Phonons carry heat in two ways. Each mode travels as a particle until it is scattered, which gives κ = Σ c·v·v·τ/V from its heat capacity c, group velocity v and lifetime τ. Where branches lie closer together than their widths, heat also passes between them like a wave. That second part, the coherence, comes from the terms of the Green–Kubo formula that join two different branches at one wave vector, each weighted by a Lorentzian of their difference in frequency with the sum of their widths. It is negligible in simple crystals, but its share grows with temperature, and it can dominate in large or soft cells. Both need the modes' widths, and so the cubic part of the energy.

### Polymorph S3

The structure (54 atoms in the primitive cell) is at rest in the potential, and its harmonic constants come from a supercell of 2430 atoms.

#### How anharmonic it is

Six supercells were drawn at each temperature from the harmonic phonons' own distribution of displacements, with zero-point motion and without modes under 0.3 THz. The measure is the rms of the force that the harmonic constants miss, over the rms of the whole force. The test's supercell is smaller than the phonons', and has harmonic constants of its own. Perturbation theory is taken here to be rough where that passes 0.4.

| T (K) | All atoms | O | Ti | Mn | Se |
| --- | --- | --- | --- | --- | --- |
| 100 | 0.192 | 0.194 | 0.208 | 0.220 | 0.152 |
| 300 | 0.263 | 0.257 | 0.261 | 0.320 | 0.243 |
| 600 | 0.355 | 0.343 | 0.315 | 0.468 | 0.326 |

#### Third-order force constants

Each atom of the primitive cell was moved by ±0.03 Å along each axis, together with each atom within 5.60 Å of it, in a supercell of 216 atoms. That took 75,960 supercells. From the force F on a third atom, Φ = −[F(+,+) − F(+,−) − F(−,+) + F(−,−)]/(4h²), where h is the step. The constants were kept for the 43,146 ordered sets of three atoms, the first in the primitive cell, that all lie within that range of one another. They should not depend on the order of the three, and averaging over the orders changed them by 0.61%. They should also sum to zero over any one atom, since moving the whole crystal costs nothing. The cut-off breaks that rule slightly, and restoring it changed them by 1.24%.

#### Widths

A mode decays into two others, or merges with one, at a rate given by the golden rule, and its width is that rate over 2π. The sum runs over a mesh of 105 wave vectors, of which 32 are distinct, with tetrahedra for the conservation of energy. Natural isotopes add a width that doesn't depend on temperature. Widths here are full widths in THz, and a lifetime is τ = 1/(2π × width). These are the optical modes at Γ. The rule fails for a mode that is wider than its frequency, and overstates the isotopes' width in a flat branch. No separate long-range electric term is added to the phonons, so the splitting of longitudinal from transverse optical modes is missing at Γ and rough near it.

| Mode | THz | Width at 100 K | 300 K | 600 K | From isotopes | Lifetime at 300 K (ps) |
| --- | --- | --- | --- | --- | --- | --- |
| 4 | 0.75 | 0.0044 | 0.0161 | 0.0330 | 0.0000 | 9.86 |
| 5 | 0.76 | 0.0031 | 0.0121 | 0.0250 | 0.0000 | 13.1 |
| 6 | 0.85 | 0.0035 | 0.0137 | 0.0282 | 0.0000 | 11.6 |
| 7 | 0.91 | 0.0028 | 0.0113 | 0.0232 | 0.0000 | 14.1 |
| 8 | 1.28 | 0.0130 | 0.0462 | 0.0942 | 0.0001 | 3.43 |
| 9 | 1.37 | 0.0081 | 0.0306 | 0.0629 | 0.0001 | 5.18 |
| 10 | 1.53 | 0.0113 | 0.0418 | 0.0858 | 0.0005 | 3.76 |
| 11 | 1.56 | 0.0074 | 0.0278 | 0.0570 | 0.0003 | 5.66 |
| 12 | 1.57 | 0.0059 | 0.0218 | 0.0447 | 0.0002 | 7.22 |
| 13 | 1.59 | 0.0055 | 0.0208 | 0.0428 | 0.0003 | 7.55 |
| 14 | 1.69 | 0.0136 | 0.0500 | 0.1026 | 0.0008 | 3.13 |
| 15 | 1.74 | 0.0151 | 0.0545 | 0.1113 | 0.0003 | 2.91 |
| 16 | 1.80 | 0.0176 | 0.0627 | 0.1278 | 0.0012 | 2.49 |
| 17 | 1.88 | 0.0201 | 0.0706 | 0.1436 | 0.0009 | 2.23 |
| 18 | 1.93 | 0.0133 | 0.0487 | 0.0996 | 0.0009 | 3.21 |
| 19 | 2.02 | 0.0233 | 0.0833 | 0.1699 | 0.0012 | 1.88 |
| 20 | 2.06 | 0.0175 | 0.0647 | 0.1324 | 0.0008 | 2.43 |
| 21 | 2.10 | 0.0141 | 0.0534 | 0.1096 | 0.0004 | 2.96 |
| 22 | 2.10 | 0.0158 | 0.0590 | 0.1210 | 0.0006 | 2.67 |
| 23 | 2.15 | 0.0119 | 0.0446 | 0.0916 | 0.0006 | 3.52 |
| 24 | 2.17 | 0.0136 | 0.0526 | 0.1083 | 0.0006 | 2.99 |
| 25 | 2.28 | 0.0153 | 0.0556 | 0.1137 | 0.0008 | 2.82 |
| 26 | 2.28 | 0.0120 | 0.0456 | 0.0936 | 0.0008 | 3.43 |
| 27 | 2.36 | 0.0154 | 0.0575 | 0.1178 | 0.0006 | 2.74 |
| 28 | 2.54 | 0.0200 | 0.0721 | 0.1476 | 0.0007 | 2.19 |
| 29 | 2.60 | 0.0228 | 0.0819 | 0.1676 | 0.0006 | 1.93 |
| 30 | 2.61 | 0.0151 | 0.0555 | 0.1139 | 0.0009 | 2.82 |
| 31 | 2.66 | 0.0138 | 0.0494 | 0.1010 | 0.0011 | 3.16 |
| 32 | 2.73 | 0.0201 | 0.0732 | 0.1499 | 0.0011 | 2.14 |
| 33 | 2.76 | 0.0155 | 0.0575 | 0.1181 | 0.0010 | 2.72 |
| 34 | 2.76 | 0.0419 | 0.1356 | 0.2743 | 0.0008 | 1.17 |
| 35 | 2.79 | 0.0251 | 0.0890 | 0.1818 | 0.0012 | 1.77 |
| 36 | 2.83 | 0.0117 | 0.0440 | 0.0904 | 0.0011 | 3.53 |
| 37 | 2.90 | 0.0201 | 0.0711 | 0.1453 | 0.0011 | 2.20 |
| 38 | 2.92 | 0.0191 | 0.0686 | 0.1406 | 0.0015 | 2.27 |
| 39 | 3.01 | 0.0211 | 0.0763 | 0.1563 | 0.0009 | 2.06 |
| 40 | 3.08 | 0.0198 | 0.0674 | 0.1370 | 0.0008 | 2.33 |
| 41 | 3.10 | 0.0182 | 0.0642 | 0.1313 | 0.0011 | 2.44 |
| 42 | 3.17 | 0.0253 | 0.0885 | 0.1804 | 0.0022 | 1.75 |
| 43 | 3.21 | 0.0194 | 0.0668 | 0.1362 | 0.0017 | 2.32 |
| 44 | 3.27 | 0.0223 | 0.0800 | 0.1641 | 0.0033 | 1.91 |
| 45 | 3.31 | 0.0239 | 0.0834 | 0.1700 | 0.0031 | 1.84 |
| 46 | 3.33 | 0.0245 | 0.0868 | 0.1777 | 0.0021 | 1.79 |
| 47 | 3.37 | 0.0249 | 0.0863 | 0.1759 | 0.0010 | 1.82 |
| 48 | 3.37 | 0.0252 | 0.0895 | 0.1833 | 0.0015 | 1.75 |
| 49 | 3.46 | 0.0217 | 0.0778 | 0.1599 | 0.0019 | 2.00 |
| 50 | 3.54 | 0.0233 | 0.0918 | 0.1926 | 0.0016 | 1.70 |
| 51 | 3.63 | 0.0343 | 0.1188 | 0.2427 | 0.0014 | 1.32 |
| 52 | 3.63 | 0.0310 | 0.1095 | 0.2241 | 0.0023 | 1.42 |
| 53 | 3.84 | 0.0344 | 0.1175 | 0.2395 | 0.0009 | 1.34 |
| 54 | 3.86 | 0.0444 | 0.1463 | 0.2970 | 0.0017 | 1.08 |
| 55 | 3.93 | 0.0378 | 0.1290 | 0.2623 | 0.0015 | 1.22 |
| 56 | 3.95 | 0.0317 | 0.1092 | 0.2225 | 0.0016 | 1.44 |
| 57 | 4.00 | 0.0317 | 0.1096 | 0.2237 | 0.0024 | 1.42 |
| 58 | 4.03 | 0.0405 | 0.1318 | 0.2672 | 0.0016 | 1.19 |
| 59 | 4.11 | 0.0631 | 0.1966 | 0.3957 | 0.0026 | 0.799 |
| 60 | 4.11 | 0.0429 | 0.1456 | 0.2974 | 0.0015 | 1.08 |
| 61 | 4.16 | 0.0325 | 0.1140 | 0.2332 | 0.0012 | 1.38 |
| 62 | 4.29 | 0.0408 | 0.1343 | 0.2727 | 0.0020 | 1.17 |
| 63 | 4.31 | 0.0370 | 0.1222 | 0.2483 | 0.0017 | 1.28 |
| 64 | 4.32 | 0.0408 | 0.1343 | 0.2725 | 0.0013 | 1.17 |
| 65 | 4.53 | 0.0441 | 0.1387 | 0.2804 | 0.0019 | 1.13 |
| 66 | 4.61 | 0.0392 | 0.1226 | 0.2472 | 0.0017 | 1.28 |
| 67 | 4.66 | 0.0494 | 0.1690 | 0.3462 | 0.0024 | 0.929 |
| 68 | 4.69 | 0.0520 | 0.1755 | 0.3593 | 0.0031 | 0.891 |
| 69 | 4.82 | 0.0290 | 0.0977 | 0.2010 | 0.0014 | 1.60 |
| 70 | 4.93 | 0.0414 | 0.1310 | 0.2654 | 0.0009 | 1.21 |
| 71 | 4.97 | 0.0368 | 0.1152 | 0.2333 | 0.0020 | 1.36 |
| 72 | 5.00 | 0.0446 | 0.1586 | 0.3294 | 0.0016 | 0.994 |
| 73 | 5.05 | 0.0400 | 0.1289 | 0.2621 | 0.0029 | 1.21 |
| 74 | 5.05 | 0.0397 | 0.1273 | 0.2587 | 0.0033 | 1.22 |
| 75 | 5.12 | 0.0558 | 0.1635 | 0.3273 | 0.0070 | 0.933 |
| 76 | 5.15 | 0.0479 | 0.1424 | 0.2863 | 0.0037 | 1.09 |
| 77 | 5.19 | 0.0415 | 0.1281 | 0.2585 | 0.0031 | 1.21 |
| 78 | 5.26 | 0.0511 | 0.1695 | 0.3492 | 0.0025 | 0.925 |
| 79 | 5.27 | 0.0486 | 0.1580 | 0.3225 | 0.0002 | 1.01 |
| 80 | 5.27 | 0.0458 | 0.1444 | 0.2939 | 0.0006 | 1.10 |
| 81 | 5.36 | 0.0480 | 0.1467 | 0.2964 | 0.0015 | 1.07 |
| 82 | 5.41 | 0.0466 | 0.1404 | 0.2829 | 0.0030 | 1.11 |
| 83 | 5.43 | 0.0406 | 0.1398 | 0.2909 | 0.0030 | 1.11 |
| 84 | 5.48 | 0.0456 | 0.1392 | 0.2808 | 0.0035 | 1.12 |
| 85 | 5.49 | 0.0435 | 0.1302 | 0.2619 | 0.0058 | 1.17 |
| 86 | 5.58 | 0.0388 | 0.1271 | 0.2607 | 0.0042 | 1.21 |
| 87 | 5.62 | 0.0437 | 0.1273 | 0.2550 | 0.0064 | 1.19 |
| 88 | 5.77 | 0.0482 | 0.1650 | 0.3402 | 0.0024 | 0.951 |
| 89 | 5.78 | 0.0384 | 0.1186 | 0.2406 | 0.0034 | 1.30 |
| 90 | 5.88 | 0.0509 | 0.1505 | 0.3032 | 0.0031 | 1.04 |
| 91 | 5.90 | 0.0505 | 0.1518 | 0.3062 | 0.0043 | 1.02 |
| 92 | 6.05 | 0.0395 | 0.1188 | 0.2395 | 0.0102 | 1.23 |
| 93 | 6.05 | 0.0424 | 0.1221 | 0.2447 | 0.0033 | 1.27 |
| 94 | 6.08 | 0.0404 | 0.1186 | 0.2381 | 0.0043 | 1.30 |
| 95 | 6.17 | 0.0389 | 0.1203 | 0.2438 | 0.0059 | 1.26 |
| 96 | 6.21 | 0.0397 | 0.1297 | 0.2663 | 0.0026 | 1.20 |
| 97 | 6.24 | 0.0424 | 0.1481 | 0.3075 | 0.0014 | 1.06 |
| 98 | 6.26 | 0.0317 | 0.1036 | 0.2123 | 0.0028 | 1.50 |
| 99 | 6.34 | 0.0427 | 0.1438 | 0.2974 | 0.0025 | 1.09 |
| 100 | 6.35 | 0.0562 | 0.1642 | 0.3306 | 0.0050 | 0.940 |
| 101 | 6.37 | 0.0472 | 0.1445 | 0.2932 | 0.0054 | 1.06 |
| 102 | 6.43 | 0.0506 | 0.1456 | 0.2918 | 0.0028 | 1.07 |
| 103 | 6.48 | 0.0396 | 0.1201 | 0.2432 | 0.0012 | 1.31 |
| 104 | 6.59 | 0.0463 | 0.1321 | 0.2646 | 0.0082 | 1.13 |
| 105 | 6.71 | 0.0666 | 0.1809 | 0.3588 | 0.0008 | 0.876 |
| 106 | 6.73 | 0.0571 | 0.1580 | 0.3147 | 0.0016 | 0.997 |
| 107 | 6.85 | 0.0460 | 0.1261 | 0.2510 | 0.0041 | 1.22 |
| 108 | 6.86 | 0.0742 | 0.2024 | 0.4021 | 0.0007 | 0.784 |
| 109 | 6.99 | 0.0378 | 0.1384 | 0.2981 | 0.0027 | 1.13 |
| 110 | 7.39 | 0.1094 | 0.3375 | 0.6845 | 0.0011 | 0.470 |
| 111 | 7.48 | 0.0419 | 0.1156 | 0.2306 | 0.0010 | 1.37 |
| 112 | 7.61 | 0.0536 | 0.1627 | 0.3311 | 0.0027 | 0.962 |
| 113 | 7.62 | 0.0530 | 0.1624 | 0.3309 | 0.0018 | 0.969 |
| 114 | 7.70 | 0.0360 | 0.0969 | 0.1927 | 0.0284 | 1.27 |
| 115 | 7.73 | 0.0386 | 0.1016 | 0.2012 | 0.0156 | 1.36 |
| 116 | 8.01 | 0.0697 | 0.2292 | 0.4749 | 0.0021 | 0.688 |
| 117 | 8.02 | 0.0666 | 0.2245 | 0.4669 | 0.0025 | 0.701 |
| 118 | 8.07 | 0.0304 | 0.0915 | 0.1855 | 0.0043 | 1.66 |
| 119 | 8.18 | 0.0262 | 0.0685 | 0.1357 | 0.1104 | 0.890 |
| 120 | 8.19 | 0.0258 | 0.0673 | 0.1333 | 0.1301 | 0.807 |
| 121 | 8.24 | 0.0256 | 0.0647 | 0.1274 | 0.2072 | 0.585 |
| 122 | 8.24 | 0.0376 | 0.1028 | 0.2048 | 0.0818 | 0.862 |
| 123 | 8.26 | 0.0314 | 0.0777 | 0.1522 | 0.0866 | 0.969 |
| 124 | 8.29 | 0.0288 | 0.0707 | 0.1383 | 0.2459 | 0.503 |
| 125 | 8.49 | 0.0728 | 0.2228 | 0.4526 | 0.0024 | 0.707 |
| 126 | 8.58 | 0.0420 | 0.1129 | 0.2273 | 0.0077 | 1.32 |
| 127 | 8.59 | 0.0424 | 0.1146 | 0.2309 | 0.0104 | 1.27 |
| 128 | 8.69 | 0.0227 | 0.0546 | 0.1065 | 0.3630 | 0.381 |
| 129 | 8.71 | 0.0219 | 0.0534 | 0.1045 | 0.1650 | 0.729 |
| 130 | 8.94 | 0.0619 | 0.1817 | 0.3712 | 0.0041 | 0.857 |
| 131 | 8.94 | 0.0590 | 0.1697 | 0.3457 | 0.0102 | 0.885 |
| 132 | 9.32 | 0.0767 | 0.2241 | 0.4577 | 0.0001 | 0.710 |
| 133 | 9.37 | 0.1263 | 0.3692 | 0.7595 | 0.0022 | 0.429 |
| 134 | 9.69 | 0.0727 | 0.2577 | 0.5429 | 0.0074 | 0.600 |
| 135 | 9.71 | 0.0885 | 0.2881 | 0.5984 | 0.0023 | 0.548 |
| 136 | 9.72 | 0.0866 | 0.2842 | 0.5911 | 0.0024 | 0.555 |
| 137 | 9.81 | 0.0726 | 0.2445 | 0.5089 | 0.0146 | 0.614 |
| 138 | 10.45 | 0.0553 | 0.1519 | 0.3080 | 0.0000 | 1.05 |
| 139 | 10.79 | 0.1428 | 0.3605 | 0.7253 | 0.0138 | 0.425 |
| 140 | 11.30 | 0.1527 | 0.3647 | 0.7207 | 0.0073 | 0.428 |
| 141 | 12.29 | 0.1583 | 0.4014 | 0.7980 | 0.0085 | 0.388 |
| 142 | 12.29 | 0.1613 | 0.4080 | 0.8107 | 0.0086 | 0.382 |
| 143 | 12.75 | 0.1394 | 0.3493 | 0.6908 | 0.0000 | 0.456 |
| 144 | 13.65 | 0.1709 | 0.3790 | 0.7372 | 0.0007 | 0.419 |
| 145 | 13.71 | 0.1592 | 0.3532 | 0.6876 | 0.0000 | 0.451 |
| 146 | 14.12 | 0.1436 | 0.3814 | 0.7734 | 0.0656 | 0.356 |
| 147 | 14.22 | 0.1368 | 0.3160 | 0.6163 | 0.0000 | 0.504 |
| 148 | 14.22 | 0.1328 | 0.3075 | 0.6000 | 0.0002 | 0.517 |
| 149 | 15.02 | 0.1601 | 0.4584 | 0.9404 | 0.0035 | 0.345 |
| 150 | 15.03 | 0.1693 | 0.4913 | 1.0115 | 0.0056 | 0.320 |
| 151 | 15.24 | 0.3257 | 0.7014 | 1.3463 | 0.0001 | 0.227 |
| 152 | 15.44 | 0.3905 | 0.7647 | 1.4526 | 0.0047 | 0.207 |
| 153 | 15.52 | 0.4773 | 0.9018 | 1.6931 | 0.0038 | 0.176 |
| 154 | 17.24 | 0.1286 | 0.3143 | 0.6158 | 0.0017 | 0.504 |
| 155 | 17.25 | 0.1529 | 0.3653 | 0.7125 | 0.0018 | 0.434 |
| 156 | 17.86 | 0.1676 | 0.3575 | 0.6870 | 0.0017 | 0.443 |
| 157 | 20.09 | 0.0968 | 0.2015 | 0.3795 | 0.0210 | 0.715 |
| 158 | 20.10 | 0.0962 | 0.1986 | 0.3732 | 0.0209 | 0.725 |
| 159 | 20.47 | 0.1305 | 0.2099 | 0.3736 | 0.0353 | 0.649 |
| 160 | 21.77 | 0.1449 | 0.2469 | 0.4429 | 0.0001 | 0.644 |
| 161 | 24.51 | 0.3607 | 0.5856 | 1.0310 | 0.0024 | 0.271 |
| 162 | 24.93 | 0.1749 | 0.3295 | 0.6005 | 0.0000 | 0.483 |

Over the whole mesh at 300 K, with the branches numbered by frequency and the means weighted by heat capacity:

| Branch | Mean THz | Heat capacity (kJ/(m³ K)) | Mean speed (km/s) | Mean width (THz) | Particle conductivity (mW/(m K)) |
| --- | --- | --- | --- | --- | --- |
| 1 | 1.14 | 13.5 | 1.100 | 0.0488 | 117.3 |
| 2 | 1.24 | 13.5 | 1.024 | 0.0483 | 130.3 |
| 3 | 1.33 | 13.5 | 0.897 | 0.0407 | 64.5 |
| 4 | 1.38 | 13.7 | 0.967 | 0.0376 | 155.9 |
| 5 | 1.47 | 13.7 | 0.885 | 0.0352 | 38.0 |
| 6 | 1.52 | 13.6 | 0.749 | 0.0390 | 31.8 |
| 7 | 1.59 | 13.6 | 0.860 | 0.0370 | 59.3 |
| 8 | 1.65 | 13.6 | 0.560 | 0.0407 | 10.0 |
| 9 | 1.71 | 13.6 | 0.539 | 0.0455 | 7.1 |
| 10 | 1.76 | 13.6 | 0.571 | 0.0383 | 12.0 |
| 11 | 1.80 | 13.6 | 0.544 | 0.0413 | 7.2 |
| 12 | 1.85 | 13.6 | 0.476 | 0.0388 | 5.5 |
| 13 | 1.89 | 13.6 | 0.481 | 0.0425 | 5.7 |
| 14 | 1.94 | 13.6 | 0.450 | 0.0415 | 4.4 |
| 15 | 1.99 | 13.6 | 0.381 | 0.0466 | 3.1 |
| 16 | 2.03 | 13.6 | 0.388 | 0.0455 | 4.2 |
| 17 | 2.08 | 13.6 | 0.392 | 0.0451 | 3.5 |
| 18 | 2.13 | 13.6 | 0.541 | 0.0444 | 6.5 |
| 19 | 2.19 | 13.6 | 0.509 | 0.0436 | 5.0 |
| 20 | 2.22 | 13.6 | 0.446 | 0.0428 | 4.1 |
| 21 | 2.27 | 13.6 | 0.455 | 0.0438 | 4.0 |
| 22 | 2.32 | 13.6 | 0.441 | 0.0437 | 3.7 |
| 23 | 2.36 | 13.6 | 0.459 | 0.0434 | 4.1 |
| 24 | 2.40 | 13.5 | 0.383 | 0.0453 | 2.9 |
| 25 | 2.45 | 13.5 | 0.388 | 0.0475 | 2.9 |
| 26 | 2.50 | 13.5 | 0.360 | 0.0493 | 2.3 |
| 27 | 2.55 | 13.5 | 0.420 | 0.0516 | 3.0 |
| 28 | 2.60 | 13.5 | 0.370 | 0.0540 | 2.6 |
| 29 | 2.65 | 13.5 | 0.366 | 0.0619 | 1.8 |
| 30 | 2.69 | 13.5 | 0.346 | 0.0560 | 1.8 |
| 31 | 2.73 | 13.5 | 0.396 | 0.0623 | 2.1 |
| 32 | 2.77 | 13.5 | 0.255 | 0.0653 | 1.0 |
| 33 | 2.82 | 13.5 | 0.337 | 0.0749 | 1.5 |
| 34 | 2.87 | 13.5 | 0.384 | 0.0672 | 2.0 |
| 35 | 2.91 | 13.5 | 0.383 | 0.0781 | 2.2 |
| 36 | 2.96 | 13.5 | 0.328 | 0.0752 | 1.4 |
| 37 | 2.99 | 13.5 | 0.275 | 0.0692 | 0.9 |
| 38 | 3.03 | 13.5 | 0.348 | 0.0697 | 1.4 |
| 39 | 3.08 | 13.4 | 0.306 | 0.0823 | 1.0 |
| 40 | 3.12 | 13.4 | 0.243 | 0.0809 | 0.8 |
| 41 | 3.16 | 13.4 | 0.254 | 0.0834 | 0.8 |
| 42 | 3.20 | 13.4 | 0.255 | 0.0832 | 0.7 |
| 43 | 3.24 | 13.4 | 0.279 | 0.0833 | 0.8 |
| 44 | 3.29 | 13.4 | 0.252 | 0.0887 | 0.8 |
| 45 | 3.33 | 13.4 | 0.276 | 0.0937 | 0.8 |
| 46 | 3.37 | 13.4 | 0.348 | 0.0926 | 1.3 |
| 47 | 3.42 | 13.4 | 0.385 | 0.0923 | 1.5 |
| 48 | 3.47 | 13.4 | 0.407 | 0.1001 | 1.5 |
| 49 | 3.52 | 13.4 | 0.424 | 0.1016 | 1.4 |
| 50 | 3.58 | 13.3 | 0.307 | 0.1036 | 0.8 |
| 51 | 3.63 | 13.3 | 0.354 | 0.1073 | 1.0 |
| 52 | 3.69 | 13.3 | 0.376 | 0.1131 | 1.0 |
| 53 | 3.75 | 13.3 | 0.442 | 0.1097 | 1.6 |
| 54 | 3.79 | 13.3 | 0.444 | 0.1160 | 1.8 |
| 55 | 3.88 | 13.3 | 0.336 | 0.1310 | 0.8 |
| 56 | 3.93 | 13.3 | 0.398 | 0.1278 | 1.0 |
| 57 | 3.99 | 13.3 | 0.333 | 0.1303 | 0.8 |
| 58 | 4.06 | 13.2 | 0.373 | 0.1259 | 1.0 |
| 59 | 4.13 | 13.2 | 0.307 | 0.1299 | 0.7 |
| 60 | 4.19 | 13.2 | 0.428 | 0.1318 | 1.3 |
| 61 | 4.25 | 13.2 | 0.365 | 0.1328 | 1.0 |
| 62 | 4.30 | 13.2 | 0.331 | 0.1356 | 0.8 |
| 63 | 4.36 | 13.2 | 0.421 | 0.1247 | 1.5 |
| 64 | 4.42 | 13.2 | 0.369 | 0.1268 | 0.9 |
| 65 | 4.48 | 13.1 | 0.355 | 0.1274 | 0.9 |
| 66 | 4.55 | 13.1 | 0.311 | 0.1278 | 0.6 |
| 67 | 4.63 | 13.1 | 0.321 | 0.1349 | 0.6 |
| 68 | 4.67 | 13.1 | 0.323 | 0.1418 | 0.7 |
| 69 | 4.74 | 13.1 | 0.479 | 0.1331 | 1.6 |
| 70 | 4.80 | 13.1 | 0.395 | 0.1408 | 1.1 |
| 71 | 4.87 | 13.0 | 0.565 | 0.1376 | 2.0 |
| 72 | 4.93 | 13.0 | 0.417 | 0.1373 | 1.2 |
| 73 | 5.00 | 13.0 | 0.320 | 0.1447 | 0.6 |
| 74 | 5.04 | 13.0 | 0.357 | 0.1468 | 0.8 |
| 75 | 5.11 | 13.0 | 0.215 | 0.1569 | 0.3 |
| 76 | 5.15 | 13.0 | 0.216 | 0.1622 | 0.3 |
| 77 | 5.21 | 12.9 | 0.245 | 0.1458 | 0.3 |
| 78 | 5.25 | 12.9 | 0.247 | 0.1421 | 0.4 |
| 79 | 5.30 | 12.9 | 0.161 | 0.1492 | 0.1 |
| 80 | 5.33 | 12.9 | 0.192 | 0.1454 | 0.2 |
| 81 | 5.40 | 12.9 | 0.198 | 0.1394 | 0.2 |
| 82 | 5.43 | 12.9 | 0.253 | 0.1419 | 0.4 |
| 83 | 5.49 | 12.9 | 0.270 | 0.1406 | 0.4 |
| 84 | 5.54 | 12.9 | 0.214 | 0.1406 | 0.3 |
| 85 | 5.58 | 12.8 | 0.214 | 0.1374 | 0.3 |
| 86 | 5.62 | 12.8 | 0.194 | 0.1394 | 0.2 |
| 87 | 5.67 | 12.8 | 0.225 | 0.1394 | 0.3 |
| 88 | 5.71 | 12.8 | 0.239 | 0.1437 | 0.3 |
| 89 | 5.76 | 12.8 | 0.232 | 0.1439 | 0.3 |
| 90 | 5.81 | 12.8 | 0.235 | 0.1447 | 0.3 |
| 91 | 5.88 | 12.7 | 0.269 | 0.1478 | 0.4 |
| 92 | 5.93 | 12.7 | 0.261 | 0.1406 | 0.4 |
| 93 | 5.99 | 12.7 | 0.255 | 0.1294 | 0.4 |
| 94 | 6.04 | 12.7 | 0.235 | 0.1338 | 0.3 |
| 95 | 6.11 | 12.7 | 0.360 | 0.1368 | 0.8 |
| 96 | 6.17 | 12.7 | 0.285 | 0.1387 | 0.4 |
| 97 | 6.20 | 12.6 | 0.253 | 0.1443 | 0.4 |
| 98 | 6.25 | 12.6 | 0.232 | 0.1428 | 0.3 |
| 99 | 6.30 | 12.6 | 0.204 | 0.1465 | 0.2 |
| 100 | 6.35 | 12.6 | 0.202 | 0.1480 | 0.2 |
| 101 | 6.41 | 12.6 | 0.142 | 0.1410 | 0.1 |
| 102 | 6.44 | 12.6 | 0.173 | 0.1482 | 0.2 |
| 103 | 6.53 | 12.5 | 0.175 | 0.1436 | 0.2 |
| 104 | 6.58 | 12.5 | 0.181 | 0.1558 | 0.2 |
| 105 | 6.63 | 12.5 | 0.219 | 0.1477 | 0.3 |
| 106 | 6.68 | 12.5 | 0.203 | 0.1460 | 0.2 |
| 107 | 6.90 | 12.4 | 0.460 | 0.1678 | 1.1 |
| 108 | 6.97 | 12.4 | 0.486 | 0.1632 | 1.3 |
| 109 | 7.06 | 12.3 | 0.463 | 0.1665 | 1.2 |
| 110 | 7.23 | 12.3 | 0.606 | 0.2113 | 1.3 |
| 111 | 7.34 | 12.2 | 0.612 | 0.1858 | 1.5 |
| 112 | 7.36 | 12.2 | 0.619 | 0.1895 | 1.6 |
| 113 | 7.59 | 12.1 | 0.124 | 0.2742 | 0.1 |
| 114 | 7.65 | 12.1 | 0.196 | 0.1857 | 0.2 |
| 115 | 7.85 | 12.0 | 0.259 | 0.1466 | 0.4 |
| 116 | 7.99 | 12.0 | 0.310 | 0.1822 | 0.5 |
| 117 | 8.03 | 12.0 | 0.324 | 0.2171 | 0.4 |
| 118 | 8.06 | 12.0 | 0.204 | 0.1710 | 0.2 |
| 119 | 8.15 | 11.9 | 0.230 | 0.2171 | 0.3 |
| 120 | 8.18 | 11.9 | 0.255 | 0.2310 | 0.4 |
| 121 | 8.21 | 11.9 | 0.222 | 0.2584 | 0.3 |
| 122 | 8.24 | 11.9 | 0.403 | 0.2468 | 0.9 |
| 123 | 8.27 | 11.9 | 0.210 | 0.2128 | 0.2 |
| 124 | 8.29 | 11.9 | 0.248 | 0.2549 | 0.3 |
| 125 | 8.35 | 11.8 | 0.292 | 0.2298 | 0.4 |
| 126 | 8.52 | 11.8 | 0.502 | 0.3211 | 1.8 |
| 127 | 8.54 | 11.8 | 0.525 | 1.0081 | 1.9 |
| 128 | 8.59 | 11.7 | 0.411 | 0.3161 | 1.3 |
| 129 | 8.69 | 11.7 | 0.079 | 0.3622 | 0.0 |
| 130 | 8.81 | 11.7 | 0.509 | 0.3627 | 1.4 |
| 131 | 8.82 | 11.6 | 0.433 | 0.3703 | 1.2 |
| 132 | 8.89 | 11.6 | 0.521 | 0.4182 | 1.5 |
| 133 | 9.38 | 11.4 | 0.805 | 0.3012 | 1.8 |
| 134 | 9.41 | 11.4 | 0.795 | 0.2872 | 1.8 |
| 135 | 9.65 | 11.3 | 0.602 | 0.3097 | 0.8 |
| 136 | 9.78 | 11.2 | 0.423 | 0.2751 | 0.5 |
| 137 | 9.87 | 11.2 | 0.406 | 0.2654 | 0.5 |
| 138 | 10.15 | 11.1 | 0.507 | 0.2044 | 0.9 |
| 139 | 10.85 | 10.7 | 0.183 | 0.4095 | 0.1 |
| 140 | 11.20 | 10.6 | 0.493 | 0.4188 | 0.4 |
| 141 | 12.69 | 9.8 | 0.853 | 0.5129 | 0.9 |
| 142 | 12.70 | 9.8 | 0.856 | 0.5300 | 0.9 |
| 143 | 13.09 | 9.6 | 0.660 | 0.4802 | 0.9 |
| 144 | 13.33 | 9.5 | 0.488 | 0.4722 | 0.3 |
| 145 | 13.53 | 9.4 | 1.035 | 0.3922 | 1.8 |
| 146 | 14.11 | 9.1 | 0.355 | 0.4566 | 0.2 |
| 147 | 14.44 | 9.0 | 0.640 | 0.3197 | 0.8 |
| 148 | 14.45 | 8.9 | 0.652 | 0.3127 | 0.8 |
| 149 | 15.12 | 8.6 | 0.620 | 0.5194 | 0.6 |
| 150 | 15.15 | 8.6 | 0.689 | 0.5316 | 0.6 |
| 151 | 16.32 | 8.0 | 2.382 | 0.4489 | 7.2 |
| 152 | 16.70 | 7.8 | 2.895 | 0.5501 | 9.6 |
| 153 | 16.77 | 7.8 | 2.948 | 0.5624 | 9.5 |
| 154 | 18.26 | 7.0 | 2.706 | 0.4131 | 7.8 |
| 155 | 18.46 | 6.9 | 2.215 | 0.3497 | 7.1 |
| 156 | 18.66 | 6.8 | 2.206 | 0.3642 | 6.8 |
| 157 | 20.22 | 6.1 | 0.749 | 0.2902 | 0.8 |
| 158 | 20.35 | 6.1 | 1.525 | 0.3249 | 3.0 |
| 159 | 20.72 | 5.9 | 2.339 | 0.3541 | 5.8 |
| 160 | 21.34 | 5.6 | 1.812 | 0.4269 | 3.2 |
| 161 | 23.46 | 4.7 | 2.364 | 0.3794 | 4.4 |
| 162 | 23.55 | 4.7 | 2.630 | 0.4034 | 5.1 |

The heat capacity comes to 1.97 MJ/(m³ K), and the last column to 0.871 W/(m K). The mean mode moves at 0.47 km/s and has a width of 0.17 THz, against a mean spacing between branches of 24.87/162 = 0.15 THz. Weighted by the particle conductivity, the median speed is 2.13 km/s, the median lifetime 11 ps and the median mean free path 23 nm.

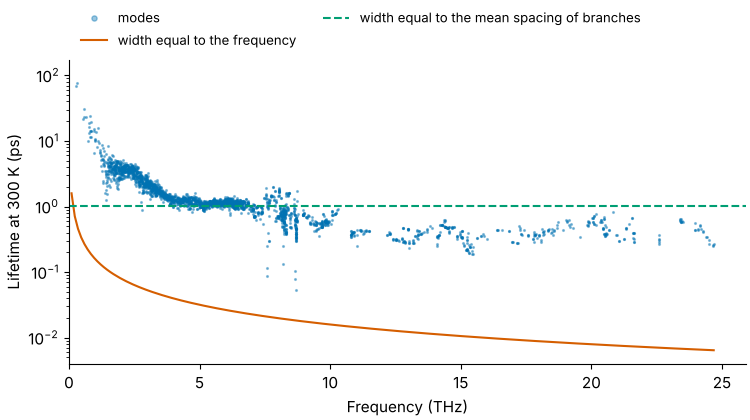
The lifetimes at 300 K of 2,500 modes of S3, picked at random from the mesh's distinct wave vectors. Modes below the dashed line overlap their neighbours, as do some above it where branches crowd. Below the solid line a mode would hardly oscillate, and none of those drawn lies there.

#### The conductivity

Conductivities are in W/(m K). x, y and z are the Cartesian axes in which the conventional cell's unit vectors are a = (1.000, 0.000, 0.000), b = (0.000, 1.000, 0.000), c = (−0.060, 0.000, 0.998).

| T (K) | xx | yy | zz | yz | xz | xy | Mean as particles | Mean between branches | Mean in total | Width ÷ frequency, capped at 100%, mean by heat capacity |
| --- | --- | --- | --- | --- | --- | --- | --- | --- | --- | --- |
| 50 | 5.843 | 7.554 | 9.610 | 0.000 | −1.002 | 0.000 | 7.612 | 0.057 | 7.669 | 0.3% |
| 100 | 2.294 | 3.036 | 3.341 | 0.000 | −0.309 | 0.000 | 2.709 | 0.181 | 2.890 | 0.7% |
| 150 | 1.575 | 2.123 | 2.156 | 0.000 | −0.181 | 0.000 | 1.693 | 0.258 | 1.951 | 1.2% |
| 200 | 1.284 | 1.759 | 1.672 | 0.000 | −0.129 | 0.000 | 1.266 | 0.306 | 1.572 | 1.6% |
| 300 | 1.026 | 1.427 | 1.241 | 0.000 | −0.083 | 0.000 | 0.871 | 0.360 | 1.231 | 2.4% |
| 400 | 0.900 | 1.248 | 1.039 | 0.000 | −0.061 | 0.000 | 0.672 | 0.391 | 1.063 | 3.2% |
| 500 | 0.824 | 1.130 | 0.921 | 0.000 | −0.048 | 0.000 | 0.547 | 0.411 | 0.958 | 4.1% |
| 600 | 0.773 | 1.044 | 0.843 | 0.000 | −0.039 | 0.000 | 0.462 | 0.425 | 0.887 | 4.9% |
| 750 | 0.721 | 0.954 | 0.766 | 0.000 | −0.030 | 0.000 | 0.374 | 0.440 | 0.813 | 6.1% |
| 900 | 0.686 | 0.892 | 0.714 | 0.000 | −0.024 | 0.000 | 0.313 | 0.451 | 0.764 | 7.3% |

At 300 K the principal values are 0.997, 1.27 and 1.43, and the terms between branches give 29% of the mean. From 300 to 600 K the mean goes as T to the power −0.47, where particles with a classical heat capacity would give −1. The value at 50 K hangs on few modes, and is the least sure.

With the heat capacity C, the mean conductivity gives the diffusivity κ/C, which sets how fast a change of temperature spreads, and the effusivity √(κC), which sets how much heat a surface takes up.

| T (K) | κ (W/(m K)) | C (MJ/(m³ K)) | Diffusivity (mm²/s) | Effusivity (W √s/(m² K)) |
| --- | --- | --- | --- | --- |
| 100 | 2.89 | 1.22 | 2.36 | 1880 |
| 300 | 1.23 | 1.97 | 0.625 | 1560 |
| 600 | 0.887 | 2.15 | 0.413 | 1380 |

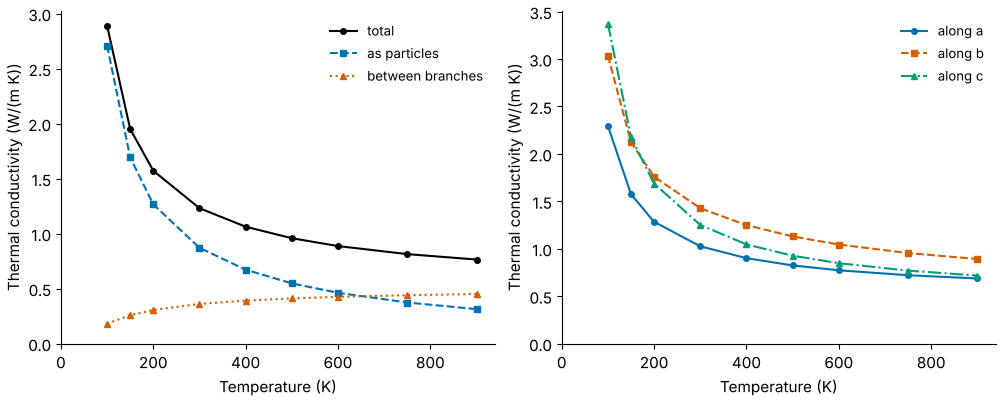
The lattice's thermal conductivity of S3, from the first run (on a mesh, with Lorentzian lines), as the mean over directions with its two parts (left), and in total along the conventional cell's axes (right).

#### Which phonons carry it

| Frequency (THz) | Particle conductivity at 300 K (mW/(m K)) |
| --- | --- |
| 0.00 to 1.25 | 522.4 |
| 1.25 to 2.49 | 171.5 |
| 2.49 to 3.74 | 39.0 |
| 3.74 to 4.99 | 20.6 |
| 4.99 to 6.23 | 9.0 |
| 6.23 to 7.48 | 9.8 |
| 7.48 to 8.73 | 10.4 |
| 8.73 to 9.97 | 8.9 |
| 9.97 to 11.22 | 1.2 |
| 11.22 to 12.47 | 0.6 |
| 12.47 to 13.71 | 3.9 |
| 13.71 to 14.96 | 2.5 |
| 14.96 to 16.21 | 12.2 |
| 16.21 to 17.45 | 12.8 |
| 17.45 to 18.70 | 15.8 |
| 18.70 to 19.95 | 8.5 |
| 19.95 to 21.19 | 6.4 |
| 21.19 to 22.44 | 6.0 |
| 22.44 to 23.69 | 7.6 |
| 23.69 to 24.93 | 2.0 |

| Mean free path up to (nm) | Share of the particle conductivity |
| --- | --- |
| 0.24 | 0.6% |
| 0.48 | 3.2% |
| 0.96 | 9.8% |
| 1.9 | 21.6% |
| 3.9 | 30.0% |
| 7.7 | 35.7% |
| 15 | 43.2% |
| 31 | 58.5% |
| 62 | 75.8% |
| 124 | 80.5% |
| 247 | 88.6% |

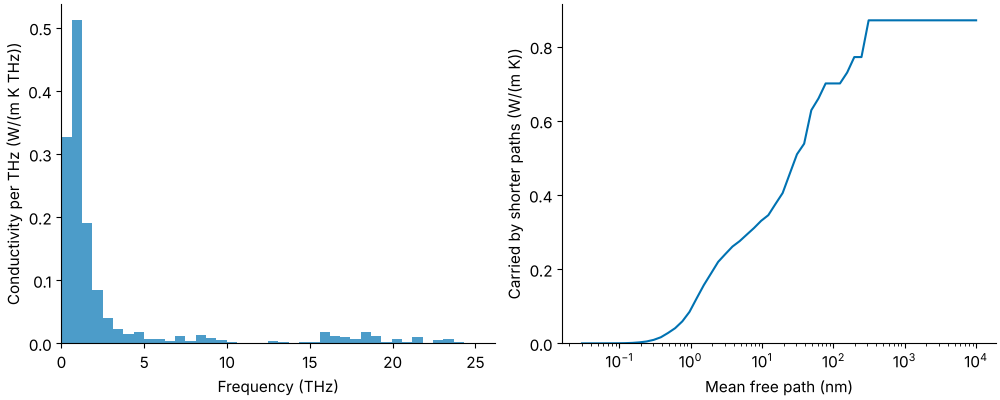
Which phonons of S3 carry the particle part of the conductivity at 300 K, by frequency (left) and accumulated over mean free path (right). Half of it comes from under 1.1 THz, and half from paths shorter than 23 nm.

Walls a distance L apart add a rate of about v/L to each mode. This is the mean conductivity with them, taking the terms between branches as unchanged, beside that of an isotopically pure crystal.

| T (K) | Large crystal | L = 10 nm | L = 30 nm | L = 100 nm | L = 1,000 nm | No isotopes |
| --- | --- | --- | --- | --- | --- | --- |
| 100 | 2.89 | 0.701 | 1.04 | 1.53 | 2.45 | 2.94 |
| 300 | 1.23 | 0.732 | 0.868 | 1.01 | 1.19 | 1.24 |
| 600 | 0.887 | 0.683 | 0.752 | 0.815 | 0.875 | 0.890 |

#### Convergence

At 300 K, as means over directions in W/(m K):

| Run | Wave vectors | Range of the constants (Å) | As particles | Between branches | Total |
| --- | --- | --- | --- | --- | --- |
| Main | 105 | 5.60 | 0.871 | 0.360 | 1.231 |
| Coarser mesh | 30 | 5.60 | 0.602 | 0.404 | 1.006 |
| Coarser mesh and shorter range | 30 | 4.58 | 0.631 | 0.401 | 1.032 |

The runs' differences give an error bar on the mean at 300 K. Where the finer mesh gives more, what a mesh misses is taken to go as its spacing.

| Source | Arithmetic | Change (W/(m K)) |
| --- | --- | --- |
| Mesh, carried on to an endless one | (1.231 − 1.006)/(∛(105/30) − 1) | 0.434 |
| Range of the constants | 1.032 − 1.006 | 0.026 |

The root of the sum of their squares is 0.435 W/(m K).

A finite mesh misses the longest sound waves, and relaxation times treat collisions that keep the crystal momentum as if they resisted the flow. Both tend to make the value too low, and leaving out four-phonon scattering and defects makes it too high.

### The polymorph's values

At 300 K the mean is 1.2 ± 0.4 W/(m K). That bar is the mean's alone, and covers the mesh and the range of the third-order constants, but those constants weren't tested against DFT for S3. It doesn't cover the harmonic supercell's size, four-phonon scattering, the shift of frequencies with temperature or defects, which may matter more.

At 300 K S3 conducts 1.03, 1.43 and 1.25 W/(m K) along its conventional axes a, b and c. Half of its particle part comes from mean free paths under 23 nm, and grains of 30 nm would bring the mean down to 0.868 W/(m K).

Along the cell's longest repeat S3 conducts 1.24 W/(m K) at 300 K on the main mesh, and 0.588 on the coarser one. The main mesh is fine along that line and coarse across it, which can overstate the sound waves that run that way. So that value and the anisotropy aren't converged. In S3 a coarser mesh changes the value at 300 K by −18%, so it isn't converged to better than that. The potential has no spins, so magnetic order, its heat capacity and its coupling to the lattice are left out. For Mn in S3 47% of the rms force isn't harmonic at 600 K, so that element's motion is rough from there. No separate long-range electric term is added to the phonons, so the splitting of longitudinal from transverse optical modes is missing at Γ and rough near it. The values are for a perfect crystal, and assume that the phase survives at each temperature.

## Inelastic neutron scattering of polymorph S3

The phonons here are calculated in the learned interatomic potential that was used for the structure search.

A neutron that creates a phonon loses that phonon's energy, so the scattering at each momentum transfer Q maps the spectrum. For one mode of angular frequency ω and eigenvector e, the strength is |Σ b·exp(−Q·U·Q/2)·(Q·e)/√m|²·(n + 1)·ħ/(2ω). Σ runs over the primitive cell's N atoms, b is the natural element's coherent scattering length in pymatgen's table, U the atom's mean square displacement, m its mass and n the mode's occupation. The dynamical matrix is taken at Q with the atoms' positions in its phases, so e already holds the phase factor through which the atoms interfere. S(Q, E) is the sum of the strengths in an energy bin, averaged over the directions of Q, and divided by N and by the bin's width. Modes under 0.1 THz are left out.

### Polymorph S3

The phonons are the learned potential's, from a supercell of 2430 atoms. In each of 40 shells of Q, 0.25 1/Å thick, 100 vectors were drawn at random. The table gives S(Q, E) in thousandths of fm² per meV and atom, averaged over ranges of Q in 1/Å. Empty rows are skipped. Below the optical modes the scattering comes from few of the vectors, and is the least sure. Warming fills the low modes, but its thermal factor also weakens every one-phonon line, so the warm spectrum can lie under the cold one at high energies.

| Energy (meV) | 20 K, Q 0 to 2 | 20 K, Q 2 to 4 | 20 K, Q 4 to 6 | 20 K, Q 6 to 8 | 20 K, Q 8 to 10 | 300 K, Q 2 to 10 |
| --- | --- | --- | --- | --- | --- | --- |
| 0.0 to 2.6 | 0.5 | 10.8 | 9.0 | 31.3 | 51.7 | 164.9 |
| 2.6 to 5.2 | 1.6 | 15.0 | 39.4 | 73.0 | 114.9 | 233.8 |
| 5.2 to 7.8 | 6.3 | 48.1 | 120.5 | 231.1 | 361.0 | 488.5 |
| 7.8 to 10.4 | 6.1 | 46.3 | 116.6 | 212.8 | 344.9 | 366.3 |
| 10.4 to 13.0 | 5.5 | 41.2 | 104.3 | 186.5 | 296.8 | 272.8 |
| 13.0 to 15.7 | 4.5 | 28.3 | 75.4 | 133.1 | 215.3 | 170.7 |
| 15.7 to 18.3 | 2.5 | 17.8 | 47.2 | 86.2 | 132.2 | 94.2 |
| 18.3 to 20.9 | 2.1 | 16.3 | 43.0 | 76.0 | 117.3 | 75.9 |
| 20.9 to 23.5 | 1.7 | 18.3 | 48.5 | 82.9 | 129.3 | 75.6 |
| 23.5 to 26.1 | 1.6 | 16.4 | 40.6 | 74.4 | 108.3 | 61.5 |
| 26.1 to 28.7 | 1.0 | 10.8 | 25.9 | 48.2 | 72.5 | 38.7 |
| 28.7 to 31.3 | 1.4 | 10.4 | 26.5 | 46.0 | 64.6 | 35.3 |
| 31.3 to 33.9 | 2.2 | 11.9 | 31.6 | 59.2 | 87.6 | 44.0 |
| 33.9 to 36.5 | 2.6 | 10.9 | 33.3 | 60.4 | 86.3 | 41.2 |
| 36.5 to 39.1 | 0.6 | 3.1 | 7.6 | 13.9 | 21.2 | 9.5 |
| 39.1 to 41.8 | 1.3 | 5.4 | 14.2 | 25.3 | 37.7 | 16.7 |
| 41.8 to 44.4 | 0.2 | 1.0 | 2.3 | 3.8 | 5.9 | 2.9 |
| 44.4 to 47.0 | 0.5 | 3.3 | 8.2 | 14.5 | 21.1 | 10.1 |
| 47.0 to 49.6 | 0.1 | 0.3 | 0.7 | 1.6 | 2.6 | 1.0 |
| 49.6 to 52.2 | 0.1 | 0.7 | 1.8 | 3.8 | 5.1 | 2.1 |
| 52.2 to 54.8 | 0.3 | 2.6 | 6.2 | 11.7 | 16.2 | 7.0 |
| 54.8 to 57.4 | 0.3 | 2.3 | 5.3 | 10.2 | 14.1 | 6.1 |
| 57.4 to 60.0 | 0.5 | 2.8 | 7.0 | 13.4 | 18.9 | 8.1 |
| 60.0 to 62.6 | 0.3 | 1.5 | 4.2 | 6.6 | 10.3 | 4.0 |
| 62.6 to 65.2 | 0.3 | 1.7 | 4.5 | 9.4 | 13.5 | 5.3 |
| 65.2 to 67.8 | 0.0 | 0.6 | 1.4 | 2.7 | 3.8 | 1.6 |
| 67.8 to 70.5 | 0.0 | 0.6 | 1.4 | 2.8 | 4.3 | 1.7 |
| 70.5 to 73.1 | 0.1 | 1.1 | 2.8 | 4.4 | 6.6 | 2.8 |
| 73.1 to 75.7 | 0.2 | 1.6 | 4.2 | 7.3 | 11.3 | 4.5 |
| 75.7 to 78.3 | 0.1 | 1.0 | 2.4 | 4.1 | 5.8 | 2.5 |
| 78.3 to 80.9 | 0.1 | 0.6 | 1.5 | 2.8 | 3.6 | 1.6 |
| 80.9 to 83.5 | 0.1 | 1.0 | 2.4 | 5.0 | 6.0 | 2.6 |
| 83.5 to 86.1 | 0.2 | 1.4 | 3.8 | 6.7 | 9.2 | 4.0 |
| 86.1 to 88.7 | 0.2 | 0.9 | 2.4 | 4.2 | 5.8 | 2.5 |
| 88.7 to 91.3 | 0.1 | 0.5 | 1.3 | 2.1 | 3.0 | 1.2 |
| 91.3 to 93.9 | 0.1 | 0.4 | 1.0 | 1.4 | 2.0 | 0.8 |
| 93.9 to 96.5 | 0.1 | 0.4 | 1.2 | 1.6 | 2.2 | 0.9 |
| 96.5 to 99.2 | 0.1 | 0.5 | 1.1 | 2.1 | 2.8 | 1.1 |
| 99.2 to 101.8 | 0.1 | 0.5 | 1.3 | 2.5 | 4.0 | 1.4 |
| 101.8 to 104.4 | 0.0 | 0.0 | 0.2 | 0.3 | 0.5 | 0.2 |

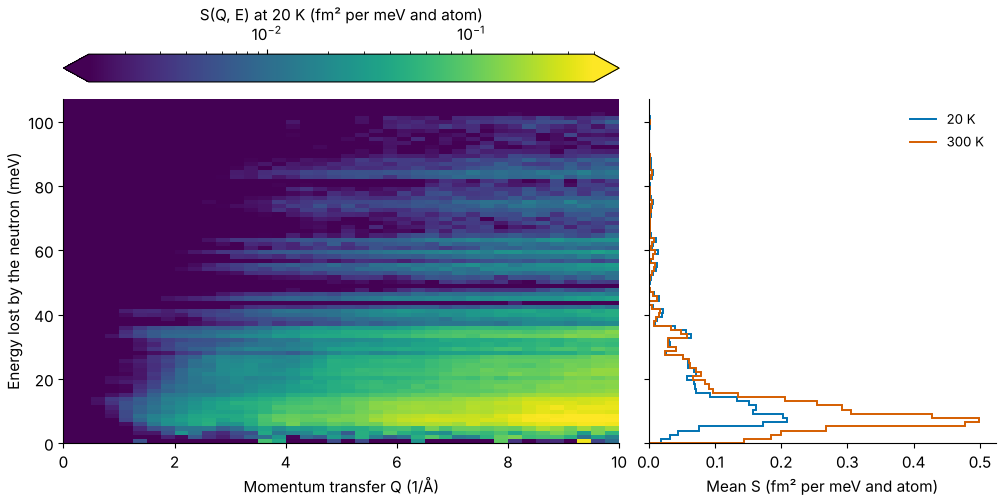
The coherent one-phonon scattering by a powder of S3 at 20 K (left, on a logarithmic scale), and its mean over Q from 2 to 10 1/Å at two temperatures (right). The speckle comes from sampling 100 vectors in each shell of Q.

These are the peaks of the mean spectrum at 20 K. A peak is a bin, 1.30 meV wide, that stands over three combined standard errors above the dip between it and any higher one. The search starts after the first bin that lies wholly above 0.1 THz, and at most the ten highest are listed.

| Energy (meV) | THz | S (fm² per meV and atom) | Standard error of S over ten batches of directions |
| --- | --- | --- | --- |
| 7.2 | 1.74 | 0.2082 | ±0.0035 |
| 21.5 | 5.21 | 0.0716 | ±0.0007 |
| 29.4 | 7.10 | 0.0415 | ±0.0008 |
| 33.3 | 8.04 | 0.0645 | ±0.0007 |
| 41.1 | 9.94 | 0.0216 | ±0.0003 |
| 45.0 | 10.88 | 0.0154 | ±0.0003 |
| 55.5 | 13.41 | 0.0126 | ±0.0004 |
| 59.4 | 14.35 | 0.0138 | ±0.0003 |
| 63.3 | 15.30 | 0.0109 | ±0.0003 |
| 84.2 | 20.35 | 0.0067 | ±0.0001 |

### Limits

As a test, six supercells were drawn from the harmonic phonons' own distribution of displacements, with zero-point motion. This is the rms force that the harmonic constants miss in them, as a share of the whole, at the first of 100, 300 and 600 K where it passes 40%. The test's supercell is smaller than the phonons', and has harmonic constants of its own. A large share need not shift an element's mean frequency much.

| T (K) | All atoms of S3 | O | Ti | Mn | Se |
| --- | --- | --- | --- | --- | --- |
| 600 | 35% | 34% | 32% | 47% | 33% |

The bars cover the sampling alone. Incoherent scattering, absorption, scattering by several phonons and the modes' widths are left out, as is which Q and E an instrument can reach. For Mn in S3 47% of the rms force isn't harmonic at 600 K, so that element's motion is rough from there. No separate long-range electric term is added to the phonons, so the splitting of longitudinal from transverse optical modes is missing at Γ and rough near it. The potential has no spins, and magnetic scattering is left out.

## Powder patterns and thermal motion of polymorph S3

DFT here is VASP in r²SCAN+rVV10.

The phonons here are calculated in the learned interatomic potential that was used for the structure search.

A powder pattern is how a laboratory would recognise the phase. The lines' places follow from the cell by Bragg's law, λ = 2d sin θ, and their strengths from the structure factor F = Σ f·exp(−2π² g·U·g)·exp(2πi g·r), summed over the atoms. Here g is the reciprocal vector of length 1/d, r an atom's place, U its tensor of mean square displacements, and f its scattering strength. For X-rays f starts at the atomic number and falls with sin θ/λ, and for neutrons it's a fixed length, which doesn't grow with the atomic number. Both come from standard tables for neutral, natural atoms. The wavelength is set to λ = 1.5406 Å (copper Kα₁) throughout.

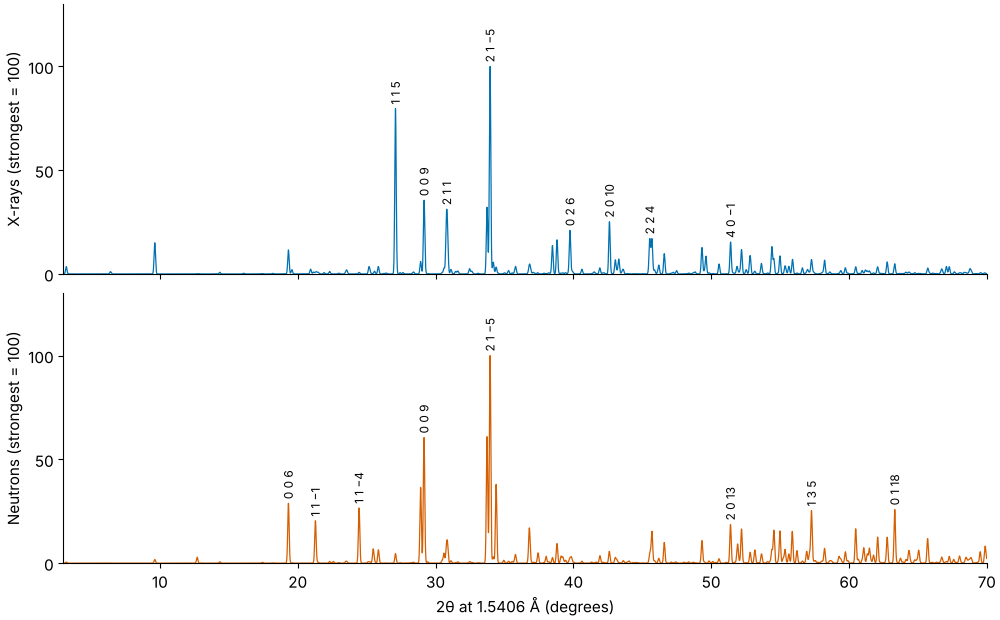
The calculated powder pattern of S3, for X-rays (top) and neutrons (bottom). Lines are given a full width of 0.12°, and some strong peaks are labelled, in the conventional cell of S3, by the reflection that adds the most at their top.

### Polymorph S3

DFT's static cell, in P2_1, has a = 7.082, b = 5.188 and c = 27.501 Å, with α = 90.0°, β = 93.2° and γ = 90.0°. The thermal strain comes from the learned potential's phonons in twelve strained cells. To first order it is the elastic compliance times Σ E·γ/V, where E is a mode's energy with its zero-point part, γ its Grüneisen tensor and V the volume. At 300 K that gives 0.31%, 0.42% and 0.27% along a, b and c. The cell then has a = 7.104, b = 5.210 and c = 27.577 Å, with α = 90.0°, β = 93.1° and γ = 90.0°, which is 1.0% larger in volume. The fractional coordinates are left as DFT's.

#### Thermal motion

An atom of mass m has U = Σ E·e·e*/(m·ω²), averaged over the mesh's wave vectors and summed over the branches, where E is a mode's energy with its zero-point part and e the atom's part of its eigenvector. These come from the learned potential's harmonic phonons, on a mesh of 14×10×2. A finite mesh misses a little of the longest waves' motion. At 300 K the distinct sites have the following, in Å², with B = 8π²U for the mean.

| Element and Wyckoff letter | x | y | z | Least U | Middle | Greatest | Mean U | B |
| --- | --- | --- | --- | --- | --- | --- | --- | --- |
| O a | 0.0200 | 0.8779 | 0.1830 | 0.0079 | 0.0106 | 0.0158 | 0.0114 | 0.90 |
| O a | 0.3970 | 0.2408 | 0.8215 | 0.0073 | 0.0167 | 0.0182 | 0.0141 | 1.11 |
| O a | 0.3473 | 0.8548 | 0.5085 | 0.0063 | 0.0107 | 0.0120 | 0.0096 | 0.76 |
| O a | 0.3118 | 0.3764 | 0.1546 | 0.0079 | 0.0107 | 0.0157 | 0.0114 | 0.90 |
| O a | 0.9154 | 0.8029 | 0.5043 | 0.0059 | 0.0086 | 0.0119 | 0.0088 | 0.69 |
| O a | 0.7287 | 0.2407 | 0.1591 | 0.0072 | 0.0169 | 0.0184 | 0.0142 | 1.12 |
| Ti a | 0.2173 | 0.4731 | 0.7993 | 0.0066 | 0.0080 | 0.0094 | 0.0080 | 0.63 |
| Ti a | 0.5492 | 0.4736 | 0.1371 | 0.0066 | 0.0081 | 0.0092 | 0.0080 | 0.63 |
| Ti a | 0.1283 | 0.9857 | 0.5292 | 0.0055 | 0.0061 | 0.0069 | 0.0062 | 0.49 |
| Mn a | 0.8828 | 0.6055 | 0.8692 | 0.0096 | 0.0139 | 0.0184 | 0.0140 | 1.10 |
| Mn a | 0.9113 | 0.5039 | 0.6634 | 0.0099 | 0.0118 | 0.0156 | 0.0124 | 0.98 |
| Mn a | 0.2146 | 0.6070 | 0.2062 | 0.0095 | 0.0137 | 0.0181 | 0.0138 | 1.09 |
| Mn a | 0.2506 | 0.4874 | 0.9996 | 0.0097 | 0.0140 | 0.0145 | 0.0127 | 1.00 |
| Mn a | 0.4188 | 0.9801 | 0.6616 | 0.0104 | 0.0122 | 0.0143 | 0.0123 | 0.97 |
| Mn a | 0.6365 | 0.9723 | 0.5124 | 0.0084 | 0.0100 | 0.0178 | 0.0121 | 0.95 |
| Se a | 0.5100 | 0.6905 | 0.9464 | 0.0070 | 0.0086 | 0.0107 | 0.0088 | 0.69 |
| Se a | 0.6470 | 0.3082 | 0.7140 | 0.0079 | 0.0097 | 0.0123 | 0.0100 | 0.79 |
| Se a | 0.6784 | 0.3144 | 0.9230 | 0.0078 | 0.0098 | 0.0116 | 0.0097 | 0.77 |
| Se a | 0.4654 | 0.6670 | 0.7363 | 0.0074 | 0.0089 | 0.0201 | 0.0121 | 0.96 |
| Se a | 0.8396 | 0.6959 | 0.2841 | 0.0071 | 0.0085 | 0.0105 | 0.0087 | 0.69 |
| Se a | 0.9795 | 0.3120 | 0.0512 | 0.0079 | 0.0096 | 0.0127 | 0.0101 | 0.79 |
| Se a | 0.0105 | 0.3210 | 0.2609 | 0.0077 | 0.0098 | 0.0117 | 0.0098 | 0.77 |
| Se a | 0.6748 | 0.7895 | 0.6054 | 0.0077 | 0.0117 | 0.0134 | 0.0109 | 0.86 |
| Se a | 0.7989 | 0.6694 | 0.0746 | 0.0076 | 0.0088 | 0.0205 | 0.0123 | 0.97 |
| Se a | 0.8253 | 0.1807 | 0.3924 | 0.0065 | 0.0085 | 0.0098 | 0.0083 | 0.65 |
| Se a | 0.8892 | 0.1399 | 0.5970 | 0.0065 | 0.0090 | 0.0267 | 0.0141 | 1.11 |
| Se a | 0.6364 | 0.8134 | 0.4128 | 0.0078 | 0.0092 | 0.0100 | 0.0090 | 0.71 |

| T (K) | Mean U of O | Mean U of Ti | Mean U of Mn | Mean U of Se |
| --- | --- | --- | --- | --- |
| 0 | 0.0039 | 0.0018 | 0.0026 | 0.0019 |
| 100 | 0.0054 | 0.0030 | 0.0049 | 0.0039 |
| 200 | 0.0083 | 0.0051 | 0.0088 | 0.0070 |
| 300 | 0.0116 | 0.0074 | 0.0129 | 0.0103 |
| 400 | 0.0150 | 0.0097 | 0.0170 | 0.0136 |
| 600 | 0.0220 | 0.0144 | 0.0254 | 0.0204 |
| 900 | 0.0327 | 0.0214 | 0.0380 | 0.0305 |

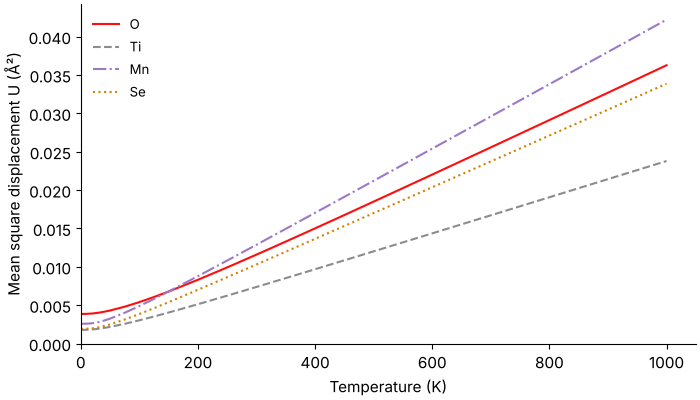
The harmonic mean square displacement along one direction in S3, averaged over directions and over each element's atoms. What remains at 0 K is zero-point motion.

#### The strongest X-ray line, worked through

For 1 1 5, d = 3.2884 Å, so 2θ = 27.09° and sin θ/λ = 0.1520 per Å. Each element's sum is over its atoms in the calculated cell of 54, and holds their phases and thermal factors.

| Element | f (electrons) | Sum, real part | Imaginary part |
| --- | --- | --- | --- |
| O | 6.44 | 1.168 | 1.751 |
| Ti | 17.57 | 0.821 | 5.773 |
| Mn | 20.68 | −2.371 | 7.015 |
| Se | 29.08 | 1.162 | 8.768 |

Adding f times each sum gives |F| = 512.8 electrons. The line's strength is |F|² times the number of equivalent reflections, 4, times the Lorentz and polarisation factor (1 + cos²2θ)/(sin²θ·cos θ) = 33.6. Neutrons have the same form without the factor 1 + cos²2θ.

#### Lines

From 2θ = 3.1° to 70°, 162 distinct reflections reach 1% of the strongest for X-rays or for neutrons. These are the 150 strongest. Reflections that overlap are listed apart.

| h k l | d (Å) | 2θ (°) | Equivalents | X-ray F (electrons) | X-ray strength (strongest = 100) | Neutron F (fm) | Neutron strength (strongest = 100) |
| --- | --- | --- | --- | --- | --- | --- | --- |
| 0 0 1 | 27.5357 | 3.21 | 2 | 17.5 | 4.4 | 2.3 | 0.6 |
| 0 0 2 | 13.7679 | 6.41 | 2 | 19.8 | 1.4 | 1.7 | 0.1 |
| 0 0 3 | 9.1786 | 9.63 | 2 | 108.9 | 18.9 | 12.8 | 2.1 |
| 1 0 −1 | 6.9613 | 12.71 | 2 | 16.1 | 0.2 | 21.6 | 3.4 |
| 0 0 6 | 4.5893 | 19.33 | 2 | 194.2 | 14.5 | 103.6 | 34.6 |
| 0 1 3 | 4.5312 | 19.58 | 4 | 58.7 | 2.6 | 5.4 | 0.2 |
| 1 0 5 | 4.2395 | 20.94 | 2 | 93.8 | 2.9 | 4.9 | 0.1 |
| 1 1 −1 | 4.1713 | 21.28 | 4 | 37.7 | 0.9 | 67.5 | 24.3 |
| 1 1 2 | 3.9808 | 22.31 | 4 | 51.2 | 1.5 | 14.3 | 1.0 |
| 1 1 3 | 3.7728 | 23.56 | 4 | 63.3 | 2.0 | 12.5 | 0.7 |
| 1 1 −4 | 3.6374 | 24.45 | 4 | 44.6 | 0.9 | 88.4 | 31.9 |
| 1 1 4 | 3.5345 | 25.18 | 4 | 97.2 | 4.2 | 9.9 | 0.4 |
| 2 0 1 | 3.4935 | 25.48 | 2 | 29.1 | 0.2 | 65.6 | 8.1 |
| 2 0 −2 | 3.4806 | 25.57 | 2 | 87.2 | 1.6 | 23.0 | 1.0 |
| 0 1 6 | 3.4439 | 25.85 | 4 | 103.3 | 4.5 | 41.2 | 6.2 |
| 0 0 8 | 3.4420 | 25.86 | 2 | 8.6 | 0.0 | 29.0 | 1.5 |
| 1 1 5 | 3.2884 | 27.09 | 4 | 512.8 | 100.0 | 40.6 | 5.5 |
| 2 0 4 | 3.0851 | 28.92 | 2 | 213.3 | 7.5 | 172.0 | 43.9 |
| 0 0 9 | 3.0595 | 29.16 | 2 | 401.3 | 26.2 | 219.0 | 69.9 |
| 2 0 −5 | 3.0587 | 29.17 | 2 | 336.3 | 18.4 | 42.2 | 2.6 |
| 1 1 −7 | 2.9182 | 30.61 | 4 | 105.6 | 3.3 | 46.1 | 5.7 |
| 2 1 1 | 2.9016 | 30.79 | 4 | 324.3 | 30.4 | 56.9 | 8.5 |
| 2 1 −2 | 2.8942 | 30.87 | 4 | 276.2 | 22.0 | 61.3 | 9.9 |
| 0 1 8 | 2.8719 | 31.12 | 4 | 96.6 | 2.6 | 22.7 | 1.3 |
| 2 1 2 | 2.8416 | 31.46 | 4 | 74.2 | 1.5 | 11.4 | 0.3 |
| 1 1 7 | 2.8257 | 31.64 | 4 | 64.9 | 1.1 | 13.8 | 0.5 |
| 2 1 3 | 2.7571 | 32.45 | 4 | 79.5 | 1.6 | 8.5 | 0.2 |
| 0 0 10 | 2.7536 | 32.49 | 2 | 117.3 | 1.8 | 23.2 | 0.6 |
| 2 1 −4 | 2.7423 | 32.63 | 4 | 79.1 | 1.6 | 12.5 | 0.4 |
| 2 1 4 | 2.6546 | 33.74 | 4 | 412.1 | 40.3 | 181.5 | 73.1 |
| 0 1 9 | 2.6383 | 33.95 | 4 | 364.6 | 31.2 | 95.9 | 20.2 |
| 2 1 −5 | 2.6377 | 33.96 | 4 | 636.0 | 94.8 | 213.5 | 100.0 |
| 1 1 8 | 2.6208 | 34.18 | 4 | 173.4 | 6.9 | 40.2 | 3.5 |
| 0 2 0 | 2.6052 | 34.40 | 2 | 190.8 | 4.1 | 206.2 | 45.5 |
| 2 0 7 | 2.5655 | 34.95 | 2 | 46.9 | 0.2 | 39.5 | 1.6 |
| 2 1 5 | 2.5409 | 35.29 | 4 | 97.6 | 2.1 | 18.8 | 0.7 |
| 0 2 3 | 2.5062 | 35.80 | 4 | 134.4 | 3.8 | 49.3 | 4.8 |
| 1 2 −1 | 2.4399 | 36.81 | 4 | 150.8 | 4.5 | 102.1 | 19.7 |
| 1 2 2 | 2.4000 | 37.44 | 4 | 39.9 | 0.3 | 55.5 | 5.6 |
| 3 0 0 | 2.3644 | 38.03 | 2 | 6.2 | 0.0 | 65.6 | 3.8 |
| 1 1 −10 | 2.3375 | 38.48 | 4 | 310.3 | 17.1 | 43.1 | 3.2 |
| 3 0 −3 | 2.3204 | 38.78 | 2 | 44.5 | 0.2 | 37.6 | 1.2 |
| 1 2 −4 | 2.3181 | 38.82 | 4 | 342.4 | 20.5 | 77.4 | 10.3 |
| 2 1 7 | 2.3016 | 39.11 | 4 | 51.8 | 0.5 | 48.0 | 3.9 |
| 0 0 12 | 2.2946 | 39.23 | 2 | 79.7 | 0.5 | 61.7 | 3.2 |
| 2 1 −8 | 2.2833 | 39.43 | 4 | 66.6 | 0.7 | 31.7 | 1.7 |
| 0 2 6 | 2.2656 | 39.75 | 4 | 397.4 | 26.2 | 38.2 | 2.4 |
| 3 0 3 | 2.2601 | 39.85 | 2 | 30.6 | 0.1 | 62.9 | 3.2 |
| 1 2 5 | 2.2196 | 40.61 | 4 | 110.5 | 1.9 | 25.9 | 1.1 |
| 3 1 0 | 2.1531 | 41.93 | 4 | 144.9 | 3.1 | 51.5 | 4.0 |
| 1 1 11 | 2.1203 | 42.61 | 4 | 49.1 | 0.3 | 60.0 | 5.2 |
| 2 0 10 | 2.1197 | 42.62 | 2 | 660.3 | 30.9 | 30.6 | 0.7 |
| 0 1 12 | 2.1000 | 43.04 | 4 | 141.5 | 2.8 | 44.5 | 2.8 |
| 2 0 −11 | 2.0998 | 43.04 | 2 | 271.2 | 5.1 | 20.0 | 0.3 |
| 1 2 −7 | 2.0946 | 43.16 | 4 | 107.0 | 1.6 | 37.7 | 2.0 |
| 2 2 1 | 2.0884 | 43.29 | 4 | 245.7 | 8.3 | 14.9 | 0.3 |
| 2 2 −2 | 2.0857 | 43.35 | 4 | 94.9 | 1.2 | 5.2 | 0.0 |
| 3 1 3 | 2.0734 | 43.62 | 4 | 135.8 | 2.5 | 30.7 | 1.3 |
| 2 2 4 | 1.9904 | 45.54 | 4 | 388.5 | 18.4 | 56.0 | 4.1 |
| 3 1 −6 | 1.9875 | 45.61 | 4 | 223.8 | 6.1 | 53.1 | 3.6 |
| 0 2 9 | 1.9835 | 45.70 | 4 | 388.3 | 18.3 | 95.4 | 11.7 |
| 2 2 −5 | 1.9833 | 45.71 | 4 | 125.6 | 1.9 | 68.9 | 6.1 |
| 1 2 8 | 1.9761 | 45.89 | 4 | 130.2 | 2.0 | 31.8 | 1.3 |
| 2 1 10 | 1.9635 | 46.20 | 4 | 199.6 | 4.7 | 45.3 | 2.6 |
| 2 1 −11 | 1.9476 | 46.60 | 4 | 325.7 | 12.3 | 98.0 | 12.0 |
| 3 1 6 | 1.9131 | 47.49 | 4 | 134.8 | 2.0 | 15.3 | 0.3 |
| 1 2 −10 | 1.8458 | 49.33 | 4 | 390.9 | 15.6 | 106.4 | 12.8 |
| 0 1 14 | 1.8401 | 49.49 | 4 | 124.0 | 1.6 | 25.8 | 0.7 |
| 0 0 15 | 1.8357 | 49.62 | 2 | 460.9 | 10.7 | 8.0 | 0.0 |
| 2 2 7 | 1.8279 | 49.85 | 4 | 82.9 | 0.7 | 33.6 | 1.3 |
| 3 1 −9 | 1.8034 | 50.57 | 4 | 247.2 | 5.9 | 46.5 | 2.3 |
| 2 0 13 | 1.7764 | 51.40 | 2 | 326.8 | 5.0 | 169.5 | 15.2 |
| 4 0 −1 | 1.7759 | 51.41 | 2 | 558.6 | 14.5 | 118.5 | 7.4 |
| 2 0 −14 | 1.7612 | 51.87 | 2 | 305.7 | 4.2 | 75.9 | 3.0 |
| 1 1 14 | 1.7595 | 51.93 | 4 | 36.0 | 0.1 | 94.3 | 9.2 |
| 2 1 −13 | 1.7549 | 52.07 | 4 | 116.7 | 1.2 | 29.6 | 0.9 |
| 3 2 0 | 1.7508 | 52.20 | 4 | 405.2 | 14.7 | 138.0 | 19.6 |
| 4 0 −4 | 1.7403 | 52.54 | 2 | 238.9 | 2.5 | 19.2 | 0.2 |
| 1 2 11 | 1.7331 | 52.78 | 4 | 124.4 | 1.4 | 17.7 | 0.3 |
| 0 1 15 | 1.7314 | 52.83 | 4 | 331.4 | 9.6 | 74.8 | 5.6 |
| 0 2 12 | 1.7219 | 53.15 | 4 | 87.3 | 0.7 | 35.9 | 1.3 |
| 3 1 9 | 1.7210 | 53.18 | 4 | 91.8 | 0.7 | 79.5 | 6.3 |
| 3 2 3 | 1.7072 | 53.64 | 4 | 261.3 | 5.7 | 59.5 | 3.5 |
| 0 3 3 | 1.7065 | 53.67 | 4 | 74.8 | 0.5 | 43.0 | 1.8 |
| 1 3 −1 | 1.6851 | 54.40 | 4 | 441.3 | 15.9 | 87.9 | 7.4 |
| 2 1 13 | 1.6813 | 54.53 | 4 | 144.2 | 1.7 | 52.1 | 2.6 |
| 4 1 −1 | 1.6809 | 54.55 | 4 | 294.6 | 7.0 | 129.9 | 16.2 |
| 2 1 −14 | 1.6685 | 54.99 | 4 | 369.1 | 10.8 | 139.5 | 18.4 |
| 4 0 5 | 1.6617 | 55.23 | 2 | 71.0 | 0.2 | 68.6 | 2.2 |
| 3 2 −6 | 1.6583 | 55.36 | 4 | 236.7 | 4.4 | 90.5 | 7.7 |
| 4 0 −7 | 1.6507 | 55.63 | 2 | 215.5 | 1.8 | 92.5 | 4.0 |
| 4 1 −4 | 1.6507 | 55.64 | 4 | 180.3 | 2.5 | 37.4 | 1.3 |
| 2 2 10 | 1.6442 | 55.87 | 4 | 68.8 | 0.4 | 111.9 | 11.5 |
| 1 3 −4 | 1.6434 | 55.90 | 4 | 332.2 | 8.5 | 85.4 | 6.7 |
| 2 2 −11 | 1.6348 | 56.22 | 4 | 60.2 | 0.3 | 84.9 | 6.6 |
| 0 3 6 | 1.6243 | 56.62 | 4 | 215.1 | 3.4 | 34.8 | 1.1 |
| 1 2 −13 | 1.6162 | 56.93 | 4 | 108.7 | 0.9 | 86.6 | 6.7 |
| 3 2 6 | 1.6143 | 57.00 | 4 | 176.4 | 2.3 | 19.2 | 0.3 |
| 1 1 −16 | 1.6108 | 57.14 | 4 | 82.9 | 0.5 | 51.4 | 2.4 |
| 3 1 −12 | 1.6105 | 57.15 | 4 | 59.7 | 0.3 | 60.3 | 3.2 |
| 1 3 5 | 1.6071 | 57.28 | 4 | 345.6 | 8.7 | 184.5 | 30.2 |
| 2 1 14 | 1.6003 | 57.55 | 4 | 65.3 | 0.3 | 39.9 | 1.4 |
| 4 1 5 | 1.5832 | 58.23 | 4 | 337.7 | 8.0 | 96.5 | 8.0 |
| 4 1 −7 | 1.5736 | 58.62 | 4 | 130.5 | 1.2 | 28.2 | 0.7 |
| 1 3 −7 | 1.5577 | 59.27 | 4 | 48.3 | 0.2 | 66.5 | 3.7 |
| 2 3 1 | 1.5552 | 59.38 | 4 | 127.0 | 1.1 | 38.3 | 1.2 |
| 2 3 −2 | 1.5540 | 59.43 | 4 | 133.4 | 1.2 | 39.7 | 1.3 |
| 3 2 −9 | 1.5468 | 59.74 | 4 | 220.6 | 3.2 | 74.9 | 4.7 |
| 0 1 17 | 1.5467 | 59.74 | 4 | 76.3 | 0.4 | 47.7 | 1.9 |
| 4 0 8 | 1.5425 | 59.92 | 2 | 107.6 | 0.4 | 57.6 | 1.4 |
| 0 0 18 | 1.5298 | 60.47 | 2 | 104.3 | 0.3 | 62.0 | 1.6 |
| 4 0 −10 | 1.5293 | 60.49 | 2 | 349.0 | 3.9 | 211.0 | 18.2 |
| 2 1 15 | 1.5253 | 60.67 | 4 | 43.8 | 0.1 | 39.6 | 1.3 |
| 1 2 14 | 1.5188 | 60.95 | 4 | 182.1 | 2.1 | 44.7 | 1.6 |
| 2 0 16 | 1.5162 | 61.07 | 2 | 69.6 | 0.2 | 139.3 | 7.8 |
| 2 3 4 | 1.5134 | 61.19 | 4 | 191.4 | 2.3 | 17.1 | 0.2 |
| 0 3 9 | 1.5104 | 61.33 | 4 | 77.0 | 0.4 | 59.2 | 2.8 |
| 2 3 −5 | 1.5103 | 61.33 | 4 | 148.2 | 1.4 | 55.1 | 2.4 |
| 1 3 8 | 1.5071 | 61.48 | 4 | 170.0 | 1.8 | 103.1 | 8.5 |
| 2 0 −17 | 1.5047 | 61.59 | 2 | 45.8 | 0.1 | 64.5 | 1.7 |
| 0 2 15 | 1.5006 | 61.77 | 4 | 95.3 | 0.6 | 73.6 | 4.3 |
| 3 2 9 | 1.4938 | 62.08 | 4 | 254.1 | 3.9 | 137.5 | 14.8 |
| 4 1 8 | 1.4791 | 62.77 | 4 | 350.4 | 7.3 | 139.0 | 14.9 |
| 0 1 18 | 1.4678 | 63.31 | 4 | 208.0 | 2.5 | 126.7 | 12.3 |
| 2 2 13 | 1.4677 | 63.32 | 4 | 193.3 | 2.2 | 89.7 | 6.1 |
| 4 1 −10 | 1.4674 | 63.33 | 4 | 146.6 | 1.2 | 32.4 | 0.8 |
| 4 2 −1 | 1.4674 | 63.33 | 4 | 60.6 | 0.2 | 125.6 | 12.0 |
| 2 2 −14 | 1.4591 | 63.73 | 4 | 61.8 | 0.2 | 58.3 | 2.6 |
| 4 2 2 | 1.4508 | 64.14 | 4 | 109.5 | 0.7 | 49.2 | 1.8 |
| 1 3 −10 | 1.4468 | 64.34 | 4 | 63.2 | 0.2 | 82.7 | 5.1 |
| 2 1 −17 | 1.4456 | 64.40 | 4 | 107.3 | 0.6 | 61.1 | 2.8 |
| 2 3 7 | 1.4382 | 64.77 | 4 | 110.0 | 0.7 | 49.5 | 1.8 |
| 1 0 −19 | 1.4353 | 64.91 | 2 | 0.6 | 0.0 | 62.1 | 1.4 |
| 3 1 −15 | 1.4325 | 65.06 | 4 | 31.9 | 0.1 | 95.9 | 6.7 |
| 1 2 −16 | 1.4200 | 65.70 | 4 | 189.7 | 1.9 | 118.3 | 10.1 |
| 3 2 −12 | 1.4198 | 65.71 | 4 | 138.5 | 1.0 | 72.3 | 3.8 |
| 4 2 5 | 1.4010 | 66.71 | 4 | 210.6 | 2.3 | 59.5 | 2.5 |
| 3 3 0 | 1.3997 | 66.78 | 4 | 153.9 | 1.2 | 40.2 | 1.1 |
| 4 2 −7 | 1.3944 | 67.07 | 4 | 292.1 | 4.4 | 33.6 | 0.8 |
| 1 3 11 | 1.3906 | 67.27 | 4 | 288.2 | 4.2 | 70.8 | 3.5 |
| 0 3 12 | 1.3848 | 67.59 | 4 | 61.1 | 0.2 | 55.5 | 2.1 |
| 3 3 3 | 1.3771 | 68.02 | 4 | 68.0 | 0.2 | 61.9 | 2.6 |
| 5 1 −2 | 1.3692 | 68.47 | 4 | 120.2 | 0.7 | 60.9 | 2.5 |
| 2 0 −19 | 1.3679 | 68.54 | 2 | 40.6 | 0.0 | 63.8 | 1.4 |
| 3 2 12 | 1.3656 | 68.68 | 4 | 97.5 | 0.5 | 45.9 | 1.4 |
| 3 1 15 | 1.3639 | 68.77 | 4 | 212.9 | 2.2 | 38.3 | 1.0 |
| 4 1 11 | 1.3621 | 68.88 | 4 | 165.4 | 1.3 | 56.6 | 2.2 |
| 3 3 −6 | 1.3511 | 69.52 | 4 | 90.1 | 0.4 | 96.8 | 6.3 |
| 5 1 −5 | 1.3451 | 69.88 | 4 | 61.1 | 0.2 | 119.0 | 9.4 |
| 2 3 10 | 1.3434 | 69.97 | 4 | 64.5 | 0.2 | 50.6 | 1.7 |

### Limits

As a test, six supercells were drawn from the harmonic phonons' own distribution of displacements, with zero-point motion. This is the rms force that the harmonic constants miss in them, as a share of the whole, at the first of 100, 300 and 600 K where it passes 40%. The test's supercell is smaller than the phonons', and has harmonic constants of its own. A large share need not shift an element's mean frequency much.

| T (K) | All atoms of S3 | O | Ti | Mn | Se |
| --- | --- | --- | --- | --- | --- |
| 600 | 35% | 34% | 32% | 47% | 33% |

Texture, absorption, anomalous scattering and diffuse scattering are left out. The neutron pattern is the nuclei's alone, with no magnetic lines. For Mn in S3 47% of the rms force isn't harmonic at 600 K, so that element's motion is rough from there. No separate long-range electric term is added to the phonons, so the splitting of longitudinal from transverse optical modes is missing at Γ and rough near it. Fluorescence from Mn would raise the background at this wavelength (copper Kα₁).

## Local structure and the atoms' vibrations of polymorph S3

The phonons here are calculated in the learned interatomic potential that was used for the structure search.

Total scattering and X-ray absorption fine structure see distances between atoms, blurred by vibration. Neighbours tend to move together, so the blur is less than their separate motions would give. For two atoms joined by the unit vector d, the mean square relative displacement is σ² = d·U₁·d + d·U₂·d − 2⟨(d·u₁)(d·u₂)⟩, where U is an atom's own mean square displacement and the last term is summed over all the phonons with their phases.

### Polymorph S3

The phonons are the learned potential's, from a supercell of 2430 atoms and a mesh of 14×10×2 wave vectors. Distances are those of its static structure, with no thermal expansion.

#### Near contacts

Each row is a set of contacts that symmetry makes equal, in the first shell of its two elements. Two elements are listed if their shortest distance is within 1.25 times the larger of their nearest-neighbour distances. A shell ends at the widest gap in their distances that begins within 1.35 times the shortest. σ² is in Å². The last column is the share of the two atoms' separate motion at 300 K that their moving together removes.

| Pair | Length (Å) | In the primitive cell | σ² at 20 K | σ² at 100 K | σ² at 200 K | σ² at 300 K | σ² at 450 K | σ² at 600 K | Correlation |
| --- | --- | --- | --- | --- | --- | --- | --- | --- | --- |
| Ti–O | 1.805 | 2 | 0.0022 | 0.0022 | 0.0023 | 0.0025 | 0.0029 | 0.0035 | 79% |
| Ti–O | 1.815 | 2 | 0.0023 | 0.0024 | 0.0026 | 0.0029 | 0.0036 | 0.0044 | 81% |
| Ti–O | 1.819 | 2 | 0.0024 | 0.0024 | 0.0026 | 0.0030 | 0.0037 | 0.0045 | 80% |
| Ti–O | 1.835 | 2 | 0.0023 | 0.0023 | 0.0024 | 0.0026 | 0.0032 | 0.0038 | 84% |
| Ti–O | 1.837 | 2 | 0.0023 | 0.0023 | 0.0024 | 0.0026 | 0.0032 | 0.0039 | 84% |
| Ti–O | 1.847 | 2 | 0.0026 | 0.0026 | 0.0029 | 0.0034 | 0.0043 | 0.0053 | 82% |
| Ti–O | 1.848 | 2 | 0.0026 | 0.0026 | 0.0029 | 0.0034 | 0.0043 | 0.0053 | 82% |
| Ti–O | 1.874 | 2 | 0.0027 | 0.0027 | 0.0030 | 0.0034 | 0.0043 | 0.0053 | 72% |
| Ti–O | 1.903 | 2 | 0.0027 | 0.0028 | 0.0031 | 0.0036 | 0.0046 | 0.0057 | 72% |
| Mn–O | 2.026 | 2 | 0.0031 | 0.0032 | 0.0037 | 0.0044 | 0.0058 | 0.0074 | 78% |
| Mn–O | 2.027 | 2 | 0.0032 | 0.0032 | 0.0037 | 0.0044 | 0.0058 | 0.0074 | 78% |
| Mn–O | 2.054 | 2 | 0.0033 | 0.0036 | 0.0044 | 0.0056 | 0.0076 | 0.0098 | 76% |
| Mn–O | 2.058 | 2 | 0.0034 | 0.0037 | 0.0046 | 0.0058 | 0.0079 | 0.0101 | 76% |
| Mn–O | 2.091 | 2 | 0.0038 | 0.0040 | 0.0048 | 0.0061 | 0.0083 | 0.0106 | 70% |
| Mn–O | 2.145 | 2 | 0.0041 | 0.0045 | 0.0059 | 0.0077 | 0.0107 | 0.0139 | 56% |
| Mn–O | 2.181 | 2 | 0.0045 | 0.0049 | 0.0064 | 0.0085 | 0.0119 | 0.0155 | 51% |
| Ti–Se | 2.666 | 2 | 0.0025 | 0.0029 | 0.0043 | 0.0059 | 0.0085 | 0.0111 | 58% |
| Ti–Se | 2.697 | 2 | 0.0025 | 0.0030 | 0.0044 | 0.0061 | 0.0087 | 0.0115 | 54% |
| Ti–Se | 2.713 | 2 | 0.0026 | 0.0031 | 0.0047 | 0.0065 | 0.0094 | 0.0123 | 56% |
| Ti–Se | 2.715 | 2 | 0.0026 | 0.0033 | 0.0050 | 0.0069 | 0.0101 | 0.0132 | 55% |
| Ti–Se | 2.717 | 2 | 0.0026 | 0.0032 | 0.0047 | 0.0066 | 0.0095 | 0.0125 | 56% |
| Ti–Se | 2.732 | 2 | 0.0027 | 0.0034 | 0.0052 | 0.0072 | 0.0105 | 0.0138 | 54% |
| Ti–Se | 2.786 | 2 | 0.0031 | 0.0043 | 0.0069 | 0.0098 | 0.0144 | 0.0190 | 39% |
| Ti–Se | 2.823 | 2 | 0.0032 | 0.0044 | 0.0071 | 0.0101 | 0.0148 | 0.0195 | 47% |
| Ti–Se | 2.844 | 2 | 0.0033 | 0.0047 | 0.0077 | 0.0110 | 0.0161 | 0.0213 | 44% |
| Mn–Se | 2.569 | 2 | 0.0025 | 0.0028 | 0.0040 | 0.0055 | 0.0080 | 0.0105 | 77% |
| Mn–Se | 2.576 | 2 | 0.0025 | 0.0028 | 0.0041 | 0.0057 | 0.0082 | 0.0108 | 77% |
| Mn–Se | 2.603 | 2 | 0.0026 | 0.0030 | 0.0044 | 0.0061 | 0.0087 | 0.0115 | 68% |
| Mn–Se | 2.616 | 2 | 0.0026 | 0.0031 | 0.0045 | 0.0063 | 0.0091 | 0.0120 | 65% |
| Mn–Se | 2.617 | 2 | 0.0029 | 0.0035 | 0.0055 | 0.0077 | 0.0112 | 0.0148 | 69% |
| Mn–Se | 2.620 | 2 | 0.0029 | 0.0036 | 0.0055 | 0.0077 | 0.0113 | 0.0149 | 69% |
| Mn–Se | 2.633 | 2 | 0.0027 | 0.0032 | 0.0049 | 0.0068 | 0.0099 | 0.0131 | 60% |
| Mn–Se | 2.638 | 2 | 0.0029 | 0.0037 | 0.0057 | 0.0081 | 0.0117 | 0.0155 | 57% |
| Mn–Se | 2.643 | 2 | 0.0029 | 0.0035 | 0.0054 | 0.0077 | 0.0111 | 0.0147 | 63% |
| Mn–Se | 2.645 | 2 | 0.0028 | 0.0034 | 0.0051 | 0.0072 | 0.0104 | 0.0138 | 63% |
| Mn–Se | 2.652 | 2 | 0.0030 | 0.0038 | 0.0060 | 0.0084 | 0.0123 | 0.0163 | 64% |
| Mn–Se | 2.656 | 2 | 0.0028 | 0.0034 | 0.0053 | 0.0074 | 0.0108 | 0.0142 | 56% |
| Mn–Se | 2.673 | 2 | 0.0029 | 0.0036 | 0.0057 | 0.0080 | 0.0117 | 0.0154 | 55% |
| Mn–Se | 2.681 | 2 | 0.0031 | 0.0039 | 0.0061 | 0.0087 | 0.0127 | 0.0168 | 65% |
| Mn–Se | 2.683 | 2 | 0.0031 | 0.0039 | 0.0061 | 0.0086 | 0.0126 | 0.0166 | 59% |
| Mn–Se | 2.686 | 2 | 0.0031 | 0.0040 | 0.0063 | 0.0089 | 0.0131 | 0.0173 | 63% |
| Mn–Se | 2.691 | 2 | 0.0034 | 0.0045 | 0.0072 | 0.0104 | 0.0152 | 0.0201 | 63% |
| Mn–Se | 2.691 | 2 | 0.0032 | 0.0041 | 0.0066 | 0.0095 | 0.0139 | 0.0183 | 53% |
| Mn–Se | 2.703 | 2 | 0.0032 | 0.0041 | 0.0066 | 0.0094 | 0.0137 | 0.0181 | 62% |
| Mn–Se | 2.704 | 2 | 0.0032 | 0.0041 | 0.0066 | 0.0095 | 0.0138 | 0.0183 | 60% |
| Mn–Se | 2.724 | 2 | 0.0034 | 0.0046 | 0.0076 | 0.0109 | 0.0160 | 0.0212 | 60% |
| Mn–Se | 2.735 | 2 | 0.0034 | 0.0047 | 0.0077 | 0.0110 | 0.0162 | 0.0214 | 54% |
| Mn–Se | 2.743 | 2 | 0.0035 | 0.0049 | 0.0080 | 0.0115 | 0.0170 | 0.0225 | 55% |
| Mn–Se | 2.869 | 2 | 0.0044 | 0.0072 | 0.0126 | 0.0185 | 0.0273 | 0.0363 | 30% |
| Mn–Se | 2.958 | 2 | 0.0057 | 0.0120 | 0.0223 | 0.0329 | 0.0490 | 0.0651 | 3% |
| Se–Se | 2.352 | 2 | 0.0015 | 0.0015 | 0.0019 | 0.0025 | 0.0035 | 0.0046 | 86% |
| Se–Se | 2.352 | 2 | 0.0015 | 0.0015 | 0.0019 | 0.0025 | 0.0035 | 0.0045 | 86% |
| Se–Se | 2.374 | 2 | 0.0016 | 0.0016 | 0.0021 | 0.0028 | 0.0039 | 0.0051 | 84% |
| Se–Se | 2.376 | 2 | 0.0016 | 0.0017 | 0.0022 | 0.0028 | 0.0040 | 0.0052 | 84% |
| Se–Se | 2.378 | 2 | 0.0016 | 0.0017 | 0.0022 | 0.0028 | 0.0040 | 0.0052 | 85% |
| Se–Se | 2.389 | 2 | 0.0017 | 0.0018 | 0.0024 | 0.0032 | 0.0046 | 0.0060 | 81% |

Where a shell is narrow, a measurement sees its thermal σ² and the static variance of its lengths added together. By kind, and split at any gap of over 0.2 Å, these are:

| Pair | Contacts in the primitive cell | Mean length (Å) | Static variance (Å²) | Thermal σ² at 20 K (Å²) | At 300 K | Range of lengths (Å) | Range of σ² at 300 K |
| --- | --- | --- | --- | --- | --- | --- | --- |
| Ti–O | 18 | 1.843 | 0.0008 | 0.0024 | 0.0030 | 1.805 to 1.903 | 0.0025 to 0.0036 |
| Mn–O | 14 | 2.083 | 0.0031 | 0.0036 | 0.0061 | 2.026 to 2.181 | 0.0044 to 0.0085 |
| Ti–Se | 18 | 2.744 | 0.0032 | 0.0028 | 0.0078 | 2.666 to 2.844 | 0.0059 to 0.0110 |
| Mn–Se | 50 | 2.680 | 0.0069 | 0.0031 | 0.0097 | 2.569 to 2.958 | 0.0055 to 0.0329 |
| Se–Se | 12 | 2.370 | 0.0002 | 0.0016 | 0.0028 | 2.352 to 2.389 | 0.0025 to 0.0032 |

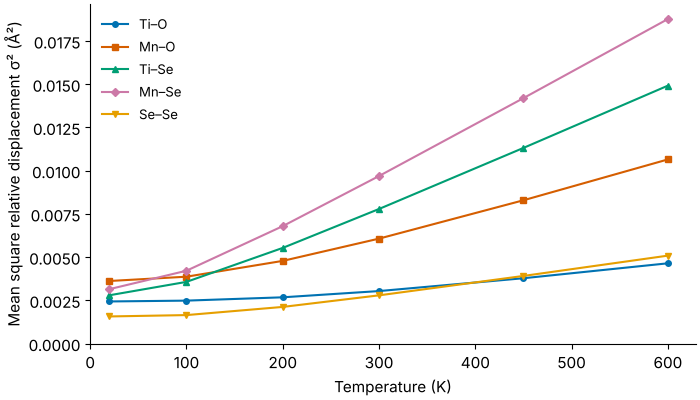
The mean σ² of each kind of near contact in S3. A stiff bond has a small value that rises slowly.

#### Pair distribution

Every pair within 13.5 Å adds a Gaussian of variance σ² at its distance. With ρᵢⱼ(r) the pairs of two elements per Å and per atom, each counted from both of its atoms, ρ the atoms per Å³ and w an element's weight, G(r) = Σ wᵢ·wⱼ·ρᵢⱼ(r)/(⟨w⟩²·r) − 4πr·ρ. Here ρ = 1/18.640. For X-rays w is taken as the atomic number, and for neutrons it is the natural element's scattering length in pymatgen's table. That length is negative for Mn and Ti, whose pairs with the other elements give negative peaks. At 300 K, in 1/Å²:

| r (Å) | X-rays | neutrons |
| --- | --- | --- |
| 1.20 | −0.81 | −0.81 |
| 1.30 | −0.88 | −0.88 |
| 1.40 | −0.94 | −0.94 |
| 1.50 | −1.01 | −1.01 |
| 1.60 | −1.08 | −1.08 |
| 1.70 | −1.10 | −1.37 |
| 1.80 | −0.64 | −4.26 |
| 1.90 | −0.85 | −3.58 |
| 2.00 | −1.04 | −2.96 |
| 2.10 | −1.10 | −3.01 |
| 2.20 | −1.33 | −2.10 |
| 2.30 | −0.35 | 1.32 |
| 2.40 | 0.64 | 3.76 |
| 2.50 | −0.38 | −3.21 |
| 2.60 | 1.89 | −7.74 |
| 2.70 | 2.46 | −8.35 |
| 2.80 | 0.43 | −4.16 |
| 2.90 | −1.05 | −1.44 |
| 3.00 | −1.41 | 0.03 |
| 3.10 | −1.17 | 1.80 |
| 3.20 | −0.63 | 3.75 |
| 3.30 | 0.00 | 5.42 |
| 3.40 | 0.84 | 6.84 |
| 3.50 | 1.65 | 8.00 |
| 3.60 | 1.43 | 7.09 |
| 3.70 | 0.73 | 4.48 |
| 3.80 | 0.47 | 1.92 |
| 3.90 | 0.94 | 0.48 |
| 4.00 | 1.33 | −0.71 |
| 4.10 | 0.94 | −2.10 |
| 4.20 | 0.19 | −2.86 |
| 4.30 | −0.29 | −2.76 |
| 4.40 | −0.56 | −2.07 |
| 4.50 | −0.76 | −2.05 |
| 4.60 | −0.84 | −3.18 |
| 4.70 | −0.91 | −4.23 |
| 4.80 | −1.05 | −4.54 |
| 4.90 | −1.17 | −4.06 |
| 5.00 | −1.05 | −2.51 |
| 5.10 | −0.49 | 0.23 |
| 5.20 | 0.12 | 2.52 |
| 5.30 | 0.23 | 2.64 |
| 5.40 | 0.07 | 1.62 |
| 5.50 | 0.13 | 1.40 |
| 5.60 | 0.51 | 2.03 |
| 5.70 | 0.89 | 2.13 |
| 5.80 | 0.84 | 1.36 |
| 5.90 | 0.37 | 0.51 |
| 6.00 | −0.22 | 0.41 |
| 6.10 | −0.62 | 1.19 |
| 6.20 | −0.60 | 2.00 |
| 6.30 | −0.41 | 2.21 |
| 6.40 | −0.22 | 1.93 |
| 6.50 | 0.24 | 1.11 |
| 6.60 | 0.83 | −0.14 |
| 6.70 | 0.90 | −0.98 |
| 6.80 | 0.36 | −0.86 |
| 6.90 | −0.06 | −0.37 |
| 7.00 | 0.28 | −0.17 |
| 7.10 | 0.76 | −0.87 |
| 7.20 | 0.57 | −2.07 |
| 7.30 | −0.12 | −2.77 |
| 7.40 | −0.78 | −3.03 |
| 7.50 | −1.03 | −3.02 |
| 7.60 | −0.86 | −2.14 |
| 7.70 | −0.49 | −0.53 |
| 7.80 | −0.18 | 0.62 |
| 7.90 | −0.01 | 0.85 |
| 8.00 | 0.16 | 0.61 |

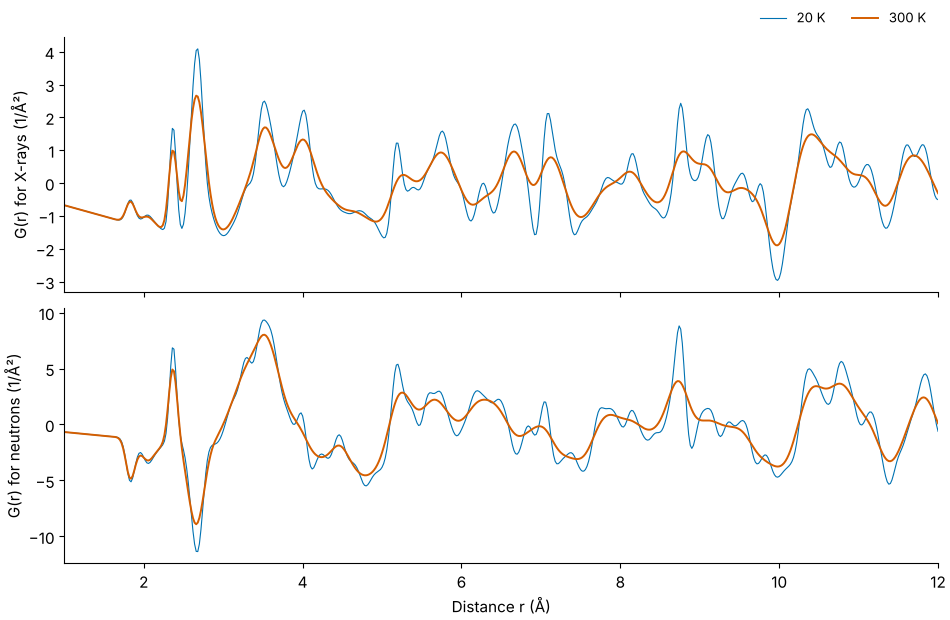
The reduced pair distribution function of S3 at 20 and 300 K, weighted for X-rays and for neutrons. The peaks' widths come from harmonic vibration alone, with no instrument's blur.

#### Kinetic energies and isotopes

An atom's kinetic energy K is half of its share of every mode's energy, and its mean force constant is its mass times its mean square angular frequency. K exceeds the classical 3kT/2 by an amount that, when hot, goes as the force constant over the mass, so among one element's sites the stiffest draws the heavy isotopes most. Modes too soft to count elsewhere are given their classical energy here. For a nominal isotope one unit heavier than the element's mean mass m, whether or not it has one, ln β = (K/kT − 3/2)/(m + 1), to first order in the mass. For the first site below at 300 K that is (52.083/25.852 − 1.5)/(16.00 + 1) = 30.28×10⁻³. Between two phases at equilibrium the difference of their 1000 ln β is the vibrational part of the fractionation, per thousand. In the heaviest elements the nucleus's size matters more.

| Element | Atoms | Nearest neighbour (Å) | K at 20 K (meV) | K at 300 K | K at 600 K | Force constant (N/m) | 1000 ln β at 300 K | At 600 K |
| --- | --- | --- | --- | --- | --- | --- | --- | --- |
| O | 2 | 1.835 | 37.667 | 52.083 | 84.753 | 188 | 30.28 | 8.19 |
| O | 2 | 1.815 | 35.504 | 51.582 | 84.599 | 186 | 29.14 | 8.01 |
| O | 2 | 1.805 | 36.047 | 50.972 | 84.146 | 172 | 27.75 | 7.50 |
| O | 2 | 1.837 | 37.618 | 52.030 | 84.721 | 187 | 30.16 | 8.15 |
| O | 2 | 1.874 | 36.930 | 51.299 | 84.287 | 175 | 28.49 | 7.66 |
| O | 2 | 1.819 | 35.380 | 51.493 | 84.544 | 184 | 28.93 | 7.95 |
| Ti | 2 | 1.819 | 28.313 | 47.161 | 82.021 | 347 | 6.64 | 1.77 |
| Ti | 2 | 1.815 | 28.407 | 47.215 | 82.051 | 349 | 6.68 | 1.78 |
| Ti | 2 | 1.805 | 27.950 | 46.739 | 81.782 | 328 | 6.30 | 1.67 |
| Mn | 2 | 2.027 | 15.431 | 41.411 | 78.906 | 119 | 1.82 | 0.47 |
| Mn | 2 | 2.603 | 13.905 | 40.657 | 78.506 | 83 | 1.30 | 0.33 |
| Mn | 2 | 2.026 | 15.520 | 41.446 | 78.924 | 120 | 1.84 | 0.47 |
| Mn | 2 | 2.616 | 14.117 | 40.720 | 78.538 | 86 | 1.34 | 0.34 |
| Mn | 2 | 2.643 | 13.848 | 40.631 | 78.492 | 82 | 1.28 | 0.32 |
| Mn | 2 | 2.091 | 14.040 | 40.821 | 78.595 | 91 | 1.41 | 0.36 |
| Se | 2 | 2.374 | 14.596 | 40.937 | 78.651 | 138 | 1.04 | 0.26 |
| Se | 2 | 2.352 | 14.723 | 41.057 | 78.714 | 146 | 1.10 | 0.28 |
| Se | 2 | 2.374 | 13.939 | 40.795 | 78.579 | 129 | 0.98 | 0.25 |
| Se | 2 | 2.352 | 13.230 | 40.730 | 78.548 | 125 | 0.94 | 0.24 |
| Se | 2 | 2.376 | 14.435 | 40.880 | 78.622 | 134 | 1.02 | 0.26 |
| Se | 2 | 2.352 | 14.662 | 41.038 | 78.704 | 144 | 1.09 | 0.28 |
| Se | 2 | 2.376 | 13.976 | 40.808 | 78.585 | 130 | 0.98 | 0.25 |
| Se | 2 | 2.378 | 13.254 | 40.639 | 78.499 | 119 | 0.90 | 0.23 |
| Se | 2 | 2.352 | 13.203 | 40.723 | 78.544 | 124 | 0.94 | 0.24 |
| Se | 2 | 2.389 | 14.567 | 40.890 | 78.626 | 135 | 1.02 | 0.26 |
| Se | 2 | 2.378 | 13.141 | 40.738 | 78.552 | 125 | 0.95 | 0.24 |
| Se | 2 | 2.389 | 13.221 | 40.571 | 78.465 | 114 | 0.87 | 0.22 |

### Limits

As a test, six supercells were drawn from the harmonic phonons' own distribution of displacements, with zero-point motion. This is the rms force that the harmonic constants miss in them, as a share of the whole, at the first of 100, 300 and 600 K where it passes 40%. The test's supercell is smaller than the phonons', and has harmonic constants of its own. A large share need not shift an element's mean frequency much.

| T (K) | All atoms of S3 | O | Ti | Mn | Se |
| --- | --- | --- | --- | --- | --- |
| 600 | 35% | 34% | 32% | 47% | 33% |

The motion is harmonic, so the peaks are symmetric. These values have no error bar of their own. The potential has no spins, so magnetic order, its heat capacity and its coupling to the lattice are left out. For Mn in S3 47% of the rms force isn't harmonic at 600 K, so that element's motion is rough from there. No separate long-range electric term is added to the phonons, so the splitting of longitudinal from transverse optical modes is missing at Γ and rough near it.
